# Simulated properties of LaYb2Ge3F19, polymorph F2 (part 1 of 3)

The nominal charges in LaYb2Ge3F19 are La +3, Yb +2, Ge +4 and F -1. A structure search gave the polymorphs and their orderings their names. Our DFT code, like VASP, is a plane-wave DFT code. These logs supplement a report on the compound, whose other calculations supply the inputs that aren't derived here.

F2-1, one ordering of polymorph F2, as partly relaxed in r²SCAN+rVV10 with no U, in fractional coordinates:
P1; a 7.853, b 7.901, c 11.624, α 88.4, β 72.3, γ 79.6
La 0.152 0.104 0.871
La 0.015 0.637 0.251
Yb 0.595 0.994 0.535
Yb 0.766 0.491 0.859
Yb 0.579 0.493 0.549
Yb 0.647 0.010 0.216
Ge 0.572 0.523 0.209
Ge 0.093 0.834 0.541
Ge 0.676 0.014 0.861
Ge 0.122 0.104 0.228
Ge 0.244 0.576 0.881
Ge 0.113 0.373 0.558
F 0.649 0.578 0.051
F 0.158 0.691 0.406
F 0.540 0.752 0.246
F 0.830 0.540 0.434
F 0.162 0.882 0.181
F 0.335 0.038 0.674
F 0.804 0.487 0.206
F 0.061 0.603 0.625
F 0.652 0.045 0.713
F 0.851 0.838 0.549
F 0.920 0.999 0.803
F 0.508 0.481 0.369
F 0.190 0.804 0.913
F 0.718 0.489 0.684
F 0.875 0.818 0.127
F 0.880 0.130 0.241
F 0.022 0.590 0.861
F 0.716 0.781 0.840
F 0.440 0.013 0.917
F 0.151 0.165 0.073
F 0.764 0.874 0.355
F 0.103 0.324 0.270
F 0.899 0.303 0.957
F 0.601 0.295 0.173
F 0.462 0.569 0.905
F 0.366 0.075 0.200
F 0.701 0.227 0.514
F 0.019 0.314 0.725
F 0.496 0.759 0.526
F 0.152 0.532 0.037
F 0.079 0.044 0.381
F 0.646 0.248 0.872
F 0.343 0.357 0.582
F 0.478 0.095 0.397
F 0.349 0.545 0.199
F 0.691 0.004 0.012
F 0.299 0.349 0.843
F 0.348 0.614 0.724
La has 8 or 9 F at 2.28–2.64 Å; Yb has 7 or 8 F at 2.11–2.36 Å; Ge has 3 or 6 F at 1.77–2.06 Å.
By those neighbours, no two La share an anion; the Yb polyhedra share corners and edges with one another and form chains; the Ge polyhedra share corners with one another and form isolated groups. All the bonds between cations and anions together form a three-dimensional network.

A calculation below may use another cell or other axes, or relax the structure again.

## Magnetism of LaYb2Ge3F19, polymorph F2

The report has this polymorph's magnetic study, which fixed its Hubbard U as follows.

Our DFT code, linear response in r²SCAN+U, polymorph F2, in a first state, with U in = Yb 4.0 eV, cell repeated 1×1×1
Crystal: 50 atoms, lattice volume = 675.344 Å³
Yb (atom 46 and its equivalents): n₀ = 12.9829, χ₀ = -0.0096 eV⁻¹, χ = -0.0094 eV⁻¹, U = 1.638 eV
Yb (atom 47 and its equivalents): n₀ = 12.9776, χ₀ = -0.0087 eV⁻¹, χ = -0.0085 eV⁻¹, U = 2.624 eV
Yb (atom 48 and its equivalents): n₀ = 12.9850, χ₀ = -0.0106 eV⁻¹, χ = -0.0105 eV⁻¹, U = 1.200 eV
Yb (atom 49 and its equivalents): n₀ = 12.9779, χ₀ = -0.0086 eV⁻¹, χ = -0.0084 eV⁻¹, U = 2.744 eV

Our DFT code, linear response in r²SCAN+U, polymorph F2, in the lowest state of that study, with U in = Yb 3.33 eV, cell repeated 1×1×1
Crystal: 50 atoms, lattice volume = 675.344 Å³
Yb (atom 46 and its equivalents): n₀ = 12.9848, χ₀ = -0.0110 eV⁻¹, χ = -0.0108 eV⁻¹, U = 0.961 eV
Yb (atom 47 and its equivalents): n₀ = 12.9791, χ₀ = -0.0101 eV⁻¹, χ = -0.0100 eV⁻¹, U = 1.477 eV
Yb (atom 48 and its equivalents): n₀ = 12.9871, χ₀ = -0.0122 eV⁻¹, χ = -0.0121 eV⁻¹, U = 0.699 eV
Yb (atom 49 and its equivalents): n₀ = 12.9794, χ₀ = -0.0098 eV⁻¹, χ = -0.0097 eV⁻¹, U = 1.585 eV

U by element, polymorph F2. The U used comes from the state before the last search, as the mean over that element's sites, and the last column is how far it moves when recalculated in that search's lowest state
element  U used (eV)  from              change (eV)
Yb       3.33         matched to HSE06  -0.01

## The Hubbard U of LaYb2Ge3F19, polymorph F2

Semilocal functionals spread the electrons of a partly filled d or f shell too far, because each electron partly repels itself. DFT+U adds a penalty on fractional occupations of that shell, and its strength U has to come from somewhere. Here it is calculated in two ways, in VASP 6.6.1 with r²SCAN.

The structure is state F2-1 of polymorph F2. These are its lattice vectors in Å, and its atoms with their fractional coordinates:

```
   7.8532    0.0150    0.0220
   1.4165    7.7732    0.0036
   3.5083   -0.3222   11.0769
1 F 0.6491 0.5778 0.0505
2 F 0.1580 0.6909 0.4059
3 F 0.5402 0.7517 0.2464
4 F 0.8299 0.5404 0.4342
5 F 0.1617 0.8819 0.1807
6 F 0.3350 0.0378 0.6741
7 F 0.8040 0.4872 0.2056
8 F 0.0613 0.6033 0.6248
9 F 0.6524 0.0446 0.7127
10 F 0.8510 0.8384 0.5492
11 F 0.9196 0.9992 0.8027
12 F 0.5082 0.4809 0.3694
13 F 0.1904 0.8041 0.9127
14 F 0.7176 0.4885 0.6842
15 F 0.8753 0.8177 0.1274
16 F 0.8804 0.1296 0.2405
17 F 0.0223 0.5899 0.8611
18 F 0.7163 0.7814 0.8396
19 F 0.4399 0.0129 0.9167
20 F 0.1511 0.1652 0.0735
21 F 0.7642 0.8740 0.3547
22 F 0.1027 0.3237 0.2700
23 F 0.8986 0.3035 0.9566
24 F 0.6011 0.2950 0.1733
25 F 0.4618 0.5689 0.9048
26 F 0.3664 0.0750 0.1997
27 F 0.7008 0.2273 0.5137
28 F 0.0193 0.3139 0.7255
29 F 0.4962 0.7593 0.5262
30 F 0.1520 0.5319 0.0366
31 F 0.0790 0.0440 0.3812
32 F 0.6458 0.2476 0.8721
33 F 0.3432 0.3575 0.5818
34 F 0.4776 0.0955 0.3972
35 F 0.3489 0.5454 0.1993
36 F 0.6911 0.0039 0.0116
37 F 0.2992 0.3490 0.8426
38 F 0.3483 0.6141 0.7242
39 Ge 0.5724 0.5229 0.2089
40 Ge 0.0929 0.8338 0.5410
41 Ge 0.6764 0.0145 0.8607
42 Ge 0.1220 0.1042 0.2277
43 Ge 0.2438 0.5761 0.8814
44 Ge 0.1129 0.3733 0.5579
45 La 0.1521 0.1035 0.8706
46 La 0.0155 0.6372 0.2509
47 Yb 0.5951 0.9942 0.5349
48 Yb 0.7658 0.4910 0.8593
49 Yb 0.5790 0.4929 0.5493
50 Yb 0.6471 0.0099 0.2160
```

### The U that matches a hybrid functional

A hybrid functional removes part of the same self-interaction error as a U does, with no parameter for each element. So one way to fix U is to ask at which value r²SCAN+U leaves the same moment on the open shell as HSE06 does. That moment measures how far the shell's electrons are shared with its neighbours. All these runs have the cell of 50 atoms, a 2×2×1 k-mesh and a cutoff of 500 eV, so that they can be compared directly. The U has Dudarev's form, in which it stands for U − J. Every run starts from the orbitals at U = 4 eV, directly or through its neighbours in U, and is restarted if it doesn't settle, sometimes from free atoms. The inputs shown are excerpts, and the cycles shown are the last start's last. HSE06 has PRECFOCK = Fast. In the tables of moments, ion 47 is Yb, ion 48 is Yb, ion 49 is Yb, ion 50 is Yb.

#### r²SCAN+U at U = 0 eV

```
DAV:  39    -0.569914247508E+03   -0.81909E-05   -0.10192E-05  3480   0.316E-02    0.685E-01
DAV:  40    -0.569914251915E+03   -0.44070E-05   -0.24279E-06  2895   0.401E-02
   1 F= -.56991425E+03 E0= -.56991425E+03  d E =-.743670E-19  mag=     4.0000

 magnetization (x)
# of ion       s       p       d       f       tot
   47       -0.007  -0.051   0.003   0.964   0.910
   48       -0.007  -0.051   0.004   0.965   0.910
   49       -0.007  -0.050   0.003   0.960   0.906
   50       -0.007  -0.051   0.003   0.969   0.914
```

| Spin | Highest filled level (eV) | Lowest empty level (eV) |
| --- | --- | --- |
| 1 | 0.5119 | 5.8448 |
| 2 | 0.5279 | 0.9138 |

The gap is 0.9138 − (0.5279) = 0.3859 eV.

#### r²SCAN+U at U = 2 eV

```
DAV:  19    -0.569645977792E+03   -0.14519E-03   -0.41531E-04  5595   0.120E-01    0.143E+00
DAV:  20    -0.569645984086E+03   -0.62941E-05   -0.25715E-05  2805   0.382E-02
   1 F= -.56964598E+03 E0= -.56964598E+03  d E =-.156954E-40  mag=     4.0000

 magnetization (x)
# of ion       s       p       d       f       tot
   47       -0.007  -0.051   0.003   0.978   0.923
   48       -0.007  -0.052   0.004   0.981   0.926
   49       -0.007  -0.051   0.004   0.975   0.921
   50       -0.007  -0.051   0.004   0.981   0.926
```

| Spin | Highest filled level (eV) | Lowest empty level (eV) |
| --- | --- | --- |
| 1 | 0.5208 | 5.8454 |
| 2 | 0.5228 | 1.7969 |

The gap is 1.7969 − (0.5228) = 1.2741 eV.

#### r²SCAN+U at U = 4 eV

```
ENCUT = 500
LASPH = True
LMAXMIX = 6
EDIFF = 4.9999999999999996e-05
ISMEAR = 0
SIGMA = 0.03
ISPIN = 2
LDAU = True
LDAUTYPE = 2
LDAUL = -1 -1 -1 3
LDAUU = 0 0 0 4
LDAUJ = 0 0 0 0
METAGGA = R2SCAN
ISTART = 1
ICHARG = 0
```

```
DAV:   4    -0.569443473660E+03   -0.53184E-05   -0.97160E-06  3150   0.122E-01    0.693E-02
DAV:   5    -0.569443475437E+03   -0.17774E-05   -0.93185E-06  3150   0.302E-02
   1 F= -.56944348E+03 E0= -.56944348E+03  d E =-.494673E-44  mag=     4.0000

 magnetization (x)
# of ion       s       p       d       f       tot
   47       -0.007  -0.051   0.004   0.985   0.931
   48       -0.007  -0.052   0.004   0.988   0.933
   49       -0.007  -0.051   0.004   0.984   0.929
   50       -0.007  -0.052   0.004   0.988   0.933
```

| Spin | Highest filled level (eV) | Lowest empty level (eV) |
| --- | --- | --- |
| 1 | 0.5273 | 5.8450 |
| 2 | 0.5280 | 2.8102 |

The gap is 2.8102 − (0.5280) = 2.2822 eV.

#### r²SCAN+U at U = 6 eV

```
DAV:  28    -0.569286949368E+03   -0.22676E-04   -0.23259E-05  5415   0.387E-02    0.714E-01
DAV:  29    -0.569286954028E+03   -0.46604E-05   -0.10555E-05  3090   0.454E-02
   1 F= -.56928695E+03 E0= -.56928695E+03  d E =-.936979E-40  mag=     4.0000

 magnetization (x)
# of ion       s       p       d       f       tot
   47       -0.007  -0.051   0.004   0.990   0.935
   48       -0.007  -0.052   0.004   0.992   0.936
   49       -0.007  -0.051   0.004   0.989   0.935
   50       -0.007  -0.052   0.004   0.992   0.936
```

| Spin | Highest filled level (eV) | Lowest empty level (eV) |
| --- | --- | --- |
| 1 | 0.5259 | 5.8449 |
| 2 | 0.5261 | 3.8311 |

The gap is 3.8311 − (0.5261) = 3.3050 eV.

#### r²SCAN+U at U = 8 eV

```
DAV:  14    -0.569167282212E+03   -0.55287E-04   -0.33664E-04  6015   0.106E-01    0.316E+00
DAV:  15    -0.569167260368E+03    0.21845E-04   -0.64533E-05  3165   0.571E-02
   1 F= -.56916726E+03 E0= -.56916726E+03  d E =-.758207E-42  mag=     4.0000

 magnetization (x)
# of ion       s       p       d       f       tot
   47       -0.007  -0.051   0.004   0.993   0.939
   48       -0.007  -0.052   0.004   0.994   0.939
   49       -0.007  -0.051   0.004   0.993   0.938
   50       -0.007  -0.052   0.004   0.994   0.939
```

| Spin | Highest filled level (eV) | Lowest empty level (eV) |
| --- | --- | --- |
| 1 | 0.5180 | 5.8445 |
| 2 | 0.5179 | 4.8325 |

The gap is 4.8325 − (0.5180) = 4.3145 eV.

#### r²SCAN+U at U = 10 eV

```
DAV:  20    -0.569076760906E+03   -0.75438E-04   -0.54687E-05  3150   0.118E-01    0.667E-01
DAV:  21    -0.569076795090E+03   -0.34184E-04   -0.44467E-05  3225   0.217E-01
   1 F= -.56907680E+03 E0= -.56907680E+03  d E =-.284375E-43  mag=     4.0000

 magnetization (x)
# of ion       s       p       d       f       tot
   47       -0.007  -0.052   0.004   0.995   0.941
   48       -0.007  -0.052   0.004   0.996   0.941
   49       -0.007  -0.051   0.004   0.995   0.941
   50       -0.007  -0.052   0.004   0.996   0.941
```

| Spin | Highest filled level (eV) | Lowest empty level (eV) |
| --- | --- | --- |
| 1 | 0.5216 | 5.8431 |
| 2 | 0.5218 | 5.8375 |

The gap is 5.8375 − (0.5218) = 5.3157 eV.

#### HSE06

```
ENCUT = 500
LASPH = True
LMAXMIX = 6
EDIFF = 0.00019999999999999998
ISMEAR = 0
SIGMA = 0.03
ISPIN = 2
GGA = PE
LHFCALC = True
HFSCREEN = 0.20787
PRECFOCK = Fast
ISTART = 1
ICHARG = 0
```

```
DAV:   4    -0.349952299438E+03   -0.73526E-05   -0.10415E-04  2856   0.138E-01    0.405E-01
DAV:   5    -0.349952313770E+03   -0.14333E-04   -0.14670E-04  2784   0.115E-01
   1 F= -.34995231E+03 E0= -.34995231E+03  d E =-.440637E-11  mag=     4.0000

 magnetization (x)
# of ion       s       p       d       f       tot
   47       -0.002  -0.018   0.003   0.986   0.969
   48       -0.002  -0.019   0.003   0.989   0.971
   49       -0.002  -0.018   0.003   0.985   0.967
   50       -0.002  -0.018   0.003   0.989   0.971
```

| Spin | Highest filled level (eV) | Lowest empty level (eV) |
| --- | --- | --- |
| 1 | 0.0792 | 6.3995 |
| 2 | 0.0794 | 3.8202 |

The gap is 3.8202 − (0.0794) = 3.7408 eV.

#### Matching

The gap matches HSE06's at U = 6 + 2 × (3.7408 − 3.3050) / (4.3145 − 3.3050) = 6.86 eV. Between those runs, 0.1 eV of gap is worth 0.20 eV of U.

The gap reaches half of HSE06's at U = 2 + 2 × (1.8704 − 1.2741) / (2.2822 − 1.2741) = 3.18 eV. No shell that gets a U is given a lower one, so that the crystal stays clearly an insulator, as it is in HSE06.

Yb's mean moment is 0.9872 μB in HSE06, and 0.9862 and 0.9908 at U = 4 and 6 eV. So U = 4 + 2 × (0.9872 − 0.9862) / (0.9908 − 0.9862) = 4.43 eV. Atom by atom the same working gives 4.40, 4.50, 4.40, 4.50, and those that match have a standard deviation of 0.05 eV. The moment changes by 0.0023 μB per eV there, so its last printed digit is worth 0.43 eV. In quadrature these give ± 0.44 eV, which is numerical only.

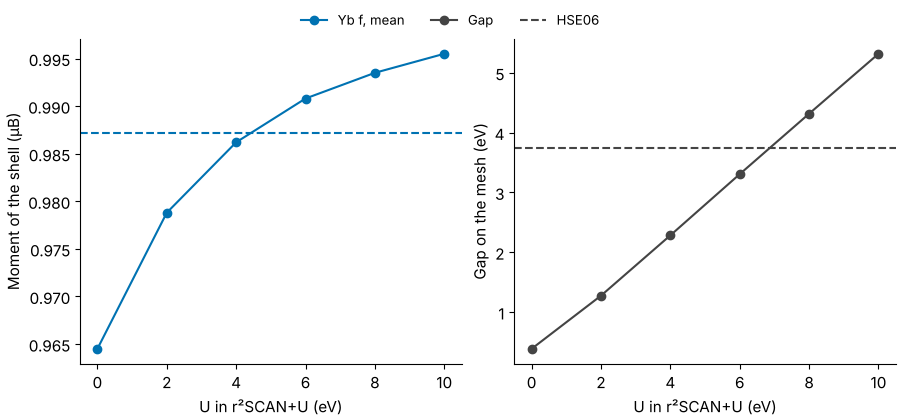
The open shell's moment (left) and the gap (right) in r²SCAN+U against U. The dashed lines are HSE06's values on the same cell and k-mesh.

### Linear response

The exact energy is straight between whole numbers of electrons, and a semilocal functional's is curved. DFT+U assumes that the same should hold for one shell. Linear response measures that curvature. The levels of one atom's shell are lowered by a small amount α, and the shell's electrons N are counted. With the density held the answer is χ₀ = dN/dα, which comes from the orbitals mixing anew, and in a metal also from their refilling. Once the density is self-consistent it is χ, which the electrons' repulsion has made smaller. Then U = 1/χ − 1/χ₀. In VASP the shift is LDAUTYPE = 3, whose LDAUU and LDAUJ lower the two spins' levels. It can't be joined with a U, so the state that answers is plain r²SCAN's. A meta-GGA's potential depends on the kinetic-energy density too, so that is held along with the density. The occupation matrices are held with them, which is why the bare count is read from the table of charges. Only the shifted atom's own answer is inverted, and not the matrix over all sites.

#### Yb (atom 50), in a cell of 50 atoms

The cell is the primitive one, which puts the shifted atom's nearest image 7.85 Å away, and the k-mesh is 2×2×2. The shifted atom is made a species of its own, so these outputs number the ions anew, with it as ion 1. Of the other Yb, ion 48 lies 3.6 Å from it, ion 49 lies 5.53 Å from it, ion 50 lies 5.35 Å from it.

The main lines of the ground state's input and its cycles, both from its last start if it needed several, the shell's occupation matrix for each spin, and the charges and moments:

```
ENCUT = 500
LASPH = True
LMAXMIX = 6
EDIFF = 1.4999999999999999e-05
ISMEAR = 0
SIGMA = 0.03
ISPIN = 2
METAGGA = R2SCAN
LDAU = True
LDAUTYPE = 3
LDAUL = 3 -1 -1 -1 3
LDAUU = 0 0 0 0 0
LDAUJ = 0 0 0 0 0
ISTART = 1
ICHARG = 0
```

```
       N       E                     dE             d eps       ncg     rms          rms(c)
DAV:   1    -0.569926357536E+03   -0.56993E+03   -0.14710E-04 10170   0.430E-02    0.588E-02
DAV:   2    -0.569926359285E+03   -0.17487E-05   -0.14495E-05  7485   0.267E-02    0.724E-02
DAV:   3    -0.569926359462E+03   -0.17743E-06   -0.40796E-06  6495   0.194E-02    0.831E-02
DAV:   4    -0.569926360826E+03   -0.13635E-05   -0.21069E-06  6240   0.224E-02    0.493E-02
DAV:   5    -0.569926362021E+03   -0.11952E-05   -0.15816E-06  6270   0.161E-02
   1 F= -.56992636E+03 E0= -.56992636E+03  d E =-.120430E-12  mag=     4.0000
```

```
spin component  1
  0.9978 -0.0002  0.0005 -0.0007 -0.0007 -0.0002  0.0004
 -0.0002  0.9973 -0.0001  0.0013  0.0002  0.0001 -0.0005
  0.0005 -0.0001  0.9977  0.0006 -0.0018 -0.0007  0.0010
 -0.0007  0.0013  0.0006  0.9984 -0.0002  0.0002 -0.0011
 -0.0007  0.0002 -0.0018 -0.0002  0.9981 -0.0000 -0.0009
 -0.0002  0.0001 -0.0007  0.0002 -0.0000  0.9957 -0.0003
  0.0004 -0.0005  0.0010 -0.0011 -0.0009 -0.0003  0.9978
spin component  2
  0.8713  0.0269 -0.1916  0.0564  0.1893  0.0425 -0.1635
  0.0269  0.9905  0.0413 -0.0107 -0.0407 -0.0092  0.0347
 -0.1916  0.0413  0.7039  0.0879  0.2883  0.0644 -0.2484
  0.0564 -0.0107  0.0879  0.9721 -0.0865 -0.0191  0.0731
  0.1893 -0.0407  0.2883 -0.0865  0.7098 -0.0644  0.2463
  0.0425 -0.0092  0.0644 -0.0191 -0.0644  0.9810  0.0550
 -0.1635  0.0347 -0.2484  0.0731  0.2463  0.0550  0.7844
```

```
 total charge
# of ion       s       p       d       f       tot
    1        1.989   5.473   0.352  12.985  20.798
   48        1.995   5.488   0.381  12.994  20.858
   49        1.988   5.471   0.339  12.989  20.787
   50        1.994   5.486   0.376  12.998  20.854

 magnetization (x)
# of ion       s       p       d       f       tot
    1       -0.007  -0.051   0.003   0.970   0.915
   48       -0.007  -0.051   0.003   0.965   0.910
   49       -0.007  -0.051   0.004   0.965   0.910
   50       -0.007  -0.050   0.003   0.960   0.906
```

The two traces add to 6.9828 + 6.0130 = 12.9958 f electrons. The table of charges is a slightly different projection, and has 12.985. A run with the density held has this input, and a self-consistent one ICHARG = 1 in place of 11:

```
ENCUT = 500
LASPH = True
LMAXMIX = 6
EDIFF = 1.4999999999999999e-05
ISMEAR = 0
SIGMA = 0.03
ISPIN = 2
METAGGA = R2SCAN
LDAU = True
LDAUTYPE = 3
LDAUL = 3 -1 -1 -1 3
LDAUU = 0.1 0.0 0.0 0.0 0.0
LDAUJ = 0.1 0.0 0.0 0.0 0.0
ISTART = 1
ICHARG = 11
```

With the density held, and LDAUU = 0 and LDAUJ = 0, which should give back the ground state:

```
DAV:   5    -0.569926363351E+03   -0.91270E-07   -0.91208E-07  6150   0.108E-02
DAV:   6    -0.569926363432E+03   -0.81258E-07   -0.81566E-07  6060   0.830E-03
   1 F= -.56992636E+03 E0= -.56992636E+03  d E =-.387440E-11  mag=     4.0000

 total charge
# of ion       s       p       d       f       tot
    1        1.989   5.472   0.352  12.985  20.798
   48        1.995   5.488   0.381  12.994  20.858
   49        1.988   5.471   0.339  12.989  20.787
   50        1.994   5.486   0.376  12.998  20.854

 magnetization (x)
# of ion       s       p       d       f       tot
    1       -0.007  -0.051   0.003   0.970   0.915
   48       -0.007  -0.051   0.003   0.965   0.910
   49       -0.007  -0.051   0.004   0.965   0.910
   50       -0.007  -0.050   0.003   0.960   0.906
```

With the density held, and LDAUU = 0.1 and LDAUJ = 0.1:

```
DAV:   5    -0.571226088772E+03   -0.89203E-07   -0.88931E-07  6150   0.986E-03
DAV:   6    -0.571226088841E+03   -0.68889E-07   -0.69181E-07  6045   0.822E-03
   1 F= -.57122609E+03 E0= -.57122609E+03  d E =-.594911E-11  mag=     4.0000

 total charge
# of ion       s       p       d       f       tot
    1        1.989   5.472   0.352  12.988  20.801
   48        1.995   5.488   0.381  12.994  20.857
   49        1.988   5.471   0.339  12.989  20.787
   50        1.994   5.486   0.376  12.998  20.854

 magnetization (x)
# of ion       s       p       d       f       tot
    1       -0.007  -0.051   0.003   0.968   0.913
   48       -0.007  -0.051   0.003   0.965   0.910
   49       -0.007  -0.051   0.004   0.965   0.910
   50       -0.007  -0.050   0.003   0.960   0.906
```

With the density held, and LDAUU = -0.1 and LDAUJ = -0.1:

```
DAV:   5    -0.568626894060E+03   -0.89436E-07   -0.88962E-07  6120   0.101E-02
DAV:   6    -0.568626894130E+03   -0.69049E-07   -0.69228E-07  6075   0.813E-03
   1 F= -.56862689E+03 E0= -.56862689E+03  d E =-.398987E-11  mag=     4.0000

 total charge
# of ion       s       p       d       f       tot
    1        1.989   5.473   0.352  12.983  20.796
   48        1.995   5.488   0.381  12.994  20.858
   49        1.988   5.471   0.339  12.989  20.787
   50        1.994   5.486   0.376  12.998  20.854

 magnetization (x)
# of ion       s       p       d       f       tot
    1       -0.007  -0.051   0.003   0.971   0.916
   48       -0.007  -0.051   0.003   0.964   0.910
   49       -0.007  -0.051   0.004   0.965   0.910
   50       -0.007  -0.050   0.003   0.960   0.906
```

Self-consistent, with LDAUU = 0.1 and LDAUJ = 0.1:

```
DAV:   9    -0.571226057467E+03   -0.22726E-06   -0.13277E-06  5700   0.969E-03    0.928E-02
DAV:  10    -0.571226056027E+03    0.14394E-05   -0.14926E-06  5580   0.702E-02
   1 F= -.57122606E+03 E0= -.57122606E+03  d E =-.785962E-11  mag=     4.0000

spin component  1
  0.9978 -0.0002  0.0005 -0.0007 -0.0006 -0.0002  0.0003
 -0.0002  0.9974 -0.0001  0.0013  0.0002  0.0001 -0.0006
  0.0005 -0.0001  0.9977  0.0006 -0.0018 -0.0007  0.0010
 -0.0007  0.0013  0.0006  0.9984 -0.0002  0.0002 -0.0010
 -0.0006  0.0002 -0.0018 -0.0002  0.9981 -0.0000 -0.0009
 -0.0002  0.0001 -0.0007  0.0002 -0.0000  0.9957 -0.0003
  0.0003 -0.0006  0.0010 -0.0010 -0.0009 -0.0003  0.9978
spin component  2
  0.8715  0.0270 -0.1914  0.0563  0.1891  0.0424 -0.1633
  0.0270  0.9905  0.0414 -0.0108 -0.0409 -0.0092  0.0348
 -0.1914  0.0414  0.7042  0.0877  0.2880  0.0644 -0.2481
  0.0563 -0.0108  0.0877  0.9722 -0.0863 -0.0191  0.0729
  0.1891 -0.0409  0.2880 -0.0863  0.7101 -0.0643  0.2461
  0.0424 -0.0092  0.0644 -0.0191 -0.0643  0.9810  0.0550
 -0.1633  0.0348 -0.2481  0.0729  0.2461  0.0550  0.7847
```

The traces are 6.9829 + 6.0142 = 12.9971.

Self-consistent, with LDAUU = -0.1 and LDAUJ = -0.1:

```
DAV:   9    -0.568626867671E+03    0.64874E-06   -0.91753E-07  5640   0.247E-02    0.170E-01
DAV:  10    -0.568626867676E+03   -0.55588E-08   -0.11313E-06  5550   0.546E-02
   1 F= -.56862687E+03 E0= -.56862687E+03  d E =-.862470E-11  mag=     4.0000

spin component  1
  0.9978 -0.0001  0.0005 -0.0007 -0.0007 -0.0002  0.0004
 -0.0001  0.9973 -0.0001  0.0013  0.0002  0.0000 -0.0005
  0.0005 -0.0001  0.9977  0.0005 -0.0018 -0.0007  0.0011
 -0.0007  0.0013  0.0005  0.9984 -0.0001  0.0002 -0.0011
 -0.0007  0.0002 -0.0018 -0.0001  0.9981 -0.0000 -0.0009
 -0.0002  0.0000 -0.0007  0.0002 -0.0000  0.9957 -0.0003
  0.0004 -0.0005  0.0011 -0.0011 -0.0009 -0.0003  0.9978
spin component  2
  0.8710  0.0267 -0.1919  0.0566  0.1896  0.0425 -0.1638
  0.0267  0.9905  0.0410 -0.0107 -0.0405 -0.0091  0.0345
 -0.1919  0.0410  0.7036  0.0881  0.2886  0.0645 -0.2487
  0.0566 -0.0107  0.0881  0.9720 -0.0867 -0.0192  0.0732
  0.1896 -0.0405  0.2886 -0.0867  0.7095 -0.0644  0.2465
  0.0425 -0.0091  0.0645 -0.0192 -0.0644  0.9809  0.0551
 -0.1638  0.0345 -0.2487  0.0732  0.2465  0.0551  0.7841
```

The traces are 6.9828 + 6.0116 = 12.9944.

With the density held, and LDAUU = 0.05 and LDAUJ = 0.05:

```
DAV:   5    -0.570576193021E+03   -0.11292E-06   -0.11316E-06  6060   0.114E-02
DAV:   6    -0.570576193115E+03   -0.93496E-07   -0.93435E-07  6000   0.927E-03
   1 F= -.57057619E+03 E0= -.57057619E+03  d E =-.396929E-11  mag=     4.0000

 total charge
# of ion       s       p       d       f       tot
    1        1.989   5.472   0.352  12.986  20.799
   48        1.995   5.488   0.381  12.994  20.857
   49        1.988   5.471   0.339  12.989  20.787
   50        1.994   5.486   0.376  12.998  20.854

 magnetization (x)
# of ion       s       p       d       f       tot
    1       -0.007  -0.051   0.003   0.969   0.914
   48       -0.007  -0.051   0.003   0.965   0.910
   49       -0.007  -0.051   0.004   0.965   0.910
   50       -0.007  -0.050   0.003   0.960   0.906
```

With the density held, and LDAUU = -0.05 and LDAUJ = -0.05:

```
DAV:   5    -0.569276597660E+03   -0.11049E-06   -0.11013E-06  6120   0.112E-02
DAV:   6    -0.569276597751E+03   -0.91037E-07   -0.91236E-07  6015   0.895E-03
   1 F= -.56927660E+03 E0= -.56927660E+03  d E =-.397403E-11  mag=     4.0000

 total charge
# of ion       s       p       d       f       tot
    1        1.989   5.473   0.352  12.984  20.797
   48        1.995   5.488   0.381  12.994  20.858
   49        1.988   5.471   0.339  12.989  20.787
   50        1.994   5.486   0.376  12.998  20.854

 magnetization (x)
# of ion       s       p       d       f       tot
    1       -0.007  -0.051   0.003   0.970   0.915
   48       -0.007  -0.051   0.003   0.964   0.910
   49       -0.007  -0.051   0.004   0.965   0.910
   50       -0.007  -0.050   0.003   0.960   0.906
```

Self-consistent, with LDAUU = 0.05 and LDAUJ = 0.05:

```
DAV:   9    -0.570576184796E+03   -0.13784E-06   -0.99245E-07  5685   0.206E-02    0.588E-02
DAV:  10    -0.570576185303E+03   -0.50748E-06   -0.29649E-06  6045   0.111E-01
   1 F= -.57057619E+03 E0= -.57057619E+03  d E =-.801699E-11  mag=     4.0000

spin component  1
  0.9978 -0.0002  0.0005 -0.0007 -0.0007 -0.0002  0.0004
 -0.0002  0.9973 -0.0001  0.0013  0.0002  0.0001 -0.0006
  0.0005 -0.0001  0.9977  0.0006 -0.0018 -0.0007  0.0010
 -0.0007  0.0013  0.0006  0.9984 -0.0002  0.0002 -0.0011
 -0.0007  0.0002 -0.0018 -0.0002  0.9981 -0.0000 -0.0009
 -0.0002  0.0001 -0.0007  0.0002 -0.0000  0.9957 -0.0003
  0.0004 -0.0006  0.0010 -0.0011 -0.0009 -0.0003  0.9978
spin component  2
  0.8715  0.0269 -0.1915  0.0563  0.1892  0.0424 -0.1634
  0.0269  0.9905  0.0414 -0.0108 -0.0408 -0.0092  0.0348
 -0.1915  0.0414  0.7041  0.0878  0.2881  0.0644 -0.2482
  0.0563 -0.0108  0.0878  0.9722 -0.0864 -0.0191  0.0730
  0.1892 -0.0408  0.2881 -0.0864  0.7100 -0.0643  0.2461
  0.0424 -0.0092  0.0644 -0.0191 -0.0643  0.9810  0.0550
 -0.1634  0.0348 -0.2482  0.0730  0.2461  0.0550  0.7846
```

The traces are 6.9828 + 6.0139 = 12.9967.

Self-consistent, with LDAUU = -0.05 and LDAUJ = -0.05:

```
DAV:   9    -0.569276592738E+03   -0.25124E-06   -0.17428E-06  5685   0.127E-02    0.690E-02
DAV:  10    -0.569276592903E+03   -0.16500E-06   -0.12507E-06  5595   0.125E-02
   1 F= -.56927659E+03 E0= -.56927659E+03  d E =-.845865E-11  mag=     4.0000

spin component  1
  0.9979 -0.0001  0.0005 -0.0007 -0.0007 -0.0002  0.0004
 -0.0001  0.9973 -0.0001  0.0013  0.0002  0.0001 -0.0005
  0.0005 -0.0001  0.9978  0.0005 -0.0019 -0.0007  0.0011
 -0.0007  0.0013  0.0005  0.9984 -0.0001  0.0002 -0.0011
 -0.0007  0.0002 -0.0019 -0.0001  0.9981 -0.0000 -0.0010
 -0.0002  0.0001 -0.0007  0.0002 -0.0000  0.9957 -0.0003
  0.0004 -0.0005  0.0011 -0.0011 -0.0010 -0.0003  0.9978
spin component  2
  0.8712  0.0268 -0.1918  0.0565  0.1894  0.0425 -0.1636
  0.0268  0.9905  0.0412 -0.0107 -0.0406 -0.0091  0.0346
 -0.1918  0.0412  0.7037  0.0879  0.2884  0.0644 -0.2485
  0.0565 -0.0107  0.0879  0.9721 -0.0865 -0.0192  0.0731
  0.1894 -0.0406  0.2884 -0.0865  0.7097 -0.0644  0.2464
  0.0425 -0.0091  0.0644 -0.0192 -0.0644  0.9810  0.0551
 -0.1636  0.0346 -0.2485  0.0731  0.2464  0.0551  0.7843
```

The traces are 6.9830 + 6.0125 = 12.9955.

With the density held, and LDAUU = 0.1 and LDAUJ = -0.1:

```
DAV:   5    -0.570023479015E+03   -0.89945E-07   -0.89942E-07  6135   0.100E-02
DAV:   6    -0.570023479086E+03   -0.70402E-07   -0.70144E-07  6045   0.819E-03
   1 F= -.57002348E+03 E0= -.57002348E+03  d E =-.398977E-11  mag=     4.0000

 total charge
# of ion       s       p       d       f       tot
    1        1.989   5.473   0.352  12.983  20.796
   48        1.995   5.488   0.381  12.994  20.858
   49        1.988   5.471   0.339  12.989  20.787
   50        1.994   5.486   0.376  12.998  20.854

 magnetization (x)
# of ion       s       p       d       f       tot
    1       -0.007  -0.051   0.003   0.972   0.917
   48       -0.007  -0.051   0.003   0.964   0.910
   49       -0.007  -0.051   0.004   0.965   0.910
   50       -0.007  -0.050   0.003   0.960   0.906
```

With the density held, and LDAUU = -0.1 and LDAUJ = 0.1:

```
DAV:   5    -0.569829503817E+03   -0.87704E-07   -0.87950E-07  6135   0.988E-03
DAV:   6    -0.569829503885E+03   -0.68394E-07   -0.68264E-07  6075   0.816E-03
   1 F= -.56982950E+03 E0= -.56982950E+03  d E =-.594927E-11  mag=     4.0000

 total charge
# of ion       s       p       d       f       tot
    1        1.989   5.472   0.352  12.987  20.800
   48        1.995   5.488   0.381  12.994  20.857
   49        1.988   5.471   0.339  12.989  20.787
   50        1.994   5.486   0.376  12.998  20.854

 magnetization (x)
# of ion       s       p       d       f       tot
    1       -0.007  -0.051   0.004   0.967   0.912
   48       -0.007  -0.051   0.003   0.965   0.910
   49       -0.007  -0.051   0.004   0.965   0.910
   50       -0.007  -0.050   0.003   0.960   0.906
```

Self-consistent, with LDAUU = 0.1 and LDAUJ = -0.1:

```
DAV:   9    -0.570023470487E+03    0.46566E-07   -0.57667E-06  6195   0.609E-02    0.213E-01
DAV:  10    -0.570023471770E+03   -0.12835E-05   -0.11752E-05  6300   0.202E-02
   1 F= -.57002347E+03 E0= -.57002347E+03  d E =-.827594E-11  mag=     4.0000

spin component  1
  0.9980 -0.0001  0.0006 -0.0007 -0.0007 -0.0002  0.0004
 -0.0001  0.9974 -0.0001  0.0013  0.0002  0.0000 -0.0005
  0.0006 -0.0001  0.9979  0.0005 -0.0019 -0.0007  0.0011
 -0.0007  0.0013  0.0005  0.9985 -0.0001  0.0002 -0.0011
 -0.0007  0.0002 -0.0019 -0.0001  0.9982 -0.0000 -0.0010
 -0.0002  0.0000 -0.0007  0.0002 -0.0000  0.9958 -0.0003
  0.0004 -0.0005  0.0011 -0.0011 -0.0010 -0.0003  0.9979
spin component  2
  0.8710  0.0268 -0.1919  0.0565  0.1896  0.0425 -0.1638
  0.0268  0.9905  0.0411 -0.0107 -0.0406 -0.0091  0.0346
 -0.1919  0.0411  0.7035  0.0880  0.2886  0.0645 -0.2487
  0.0565 -0.0107  0.0880  0.9720 -0.0866 -0.0192  0.0732
  0.1896 -0.0406  0.2886 -0.0866  0.7095 -0.0644  0.2466
  0.0425 -0.0091  0.0645 -0.0192 -0.0644  0.9809  0.0551
 -0.1638  0.0346 -0.2487  0.0732  0.2466  0.0551  0.7841
```

The traces are 6.9837 + 6.0115 = 12.9952.

Self-consistent, with LDAUU = -0.1 and LDAUJ = 0.1:

```
DAV:   9    -0.569829499197E+03   -0.18365E-05   -0.24158E-06  6120   0.109E-01    0.932E-02
DAV:  10    -0.569829498468E+03    0.72947E-06   -0.26269E-06  5760   0.461E-02
   1 F= -.56982950E+03 E0= -.56982950E+03  d E =-.762577E-11  mag=     4.0000

spin component  1
  0.9978 -0.0002  0.0005 -0.0007 -0.0007 -0.0002  0.0004
 -0.0002  0.9973 -0.0001  0.0013  0.0002  0.0001 -0.0006
  0.0005 -0.0001  0.9977  0.0006 -0.0018 -0.0007  0.0010
 -0.0007  0.0013  0.0006  0.9983 -0.0002  0.0002 -0.0011
 -0.0007  0.0002 -0.0018 -0.0002  0.9981 -0.0000 -0.0009
 -0.0002  0.0001 -0.0007  0.0002 -0.0000  0.9957 -0.0003
  0.0004 -0.0006  0.0010 -0.0011 -0.0009 -0.0003  0.9978
spin component  2
  0.8717  0.0270 -0.1913  0.0562  0.1890  0.0424 -0.1632
  0.0270  0.9905  0.0416 -0.0108 -0.0410 -0.0092  0.0349
 -0.1913  0.0416  0.7043  0.0876  0.2879  0.0644 -0.2480
  0.0562 -0.0108  0.0876  0.9723 -0.0862 -0.0191  0.0728
  0.1890 -0.0410  0.2879 -0.0862  0.7102 -0.0643  0.2459
  0.0424 -0.0092  0.0644 -0.0191 -0.0643  0.9810  0.0550
 -0.1632  0.0349 -0.2480  0.0728  0.2459  0.0550  0.7848
```

The traces are 6.9827 + 6.0148 = 12.9975.

For shifts of ±0.1 eV, χ₀ = (12.988 − 12.983) / 0.2 = 0.02500 and χ = (12.9971 − 12.9944) / 0.2 = 0.01350 electrons per eV. So U = 1/χ − 1/χ₀ = 74.07 − 40.00 = 34.07 eV, which the rounding of the printed numbers leaves uncertain by 5.31.

The energy falls by Nα + χα²/2, so the last cycles' energies give the same quantities by another road: χ₀ = (2 × (-569.9263634) − (-571.2260888) − (-568.6268941)) / 0.1² = 0.02561, and χ = (2 × (-569.9263620) − (-571.2260560) − (-568.6268677)) / 0.1² = 0.01997. From these U = 11.04 eV.

For shifts of ±0.05 eV, χ₀ = (12.986 − 12.984) / 0.1 = 0.02000 and χ = (12.9967 − 12.9955) / 0.1 = 0.01200 electrons per eV. One of these is too small beside the last printed digit to be inverted.

The energy falls by Nα + χα²/2, so the last cycles' energies give the same quantities by another road: χ₀ = (2 × (-569.9263634) − (-570.5761931) − (-569.2765978)) / 0.05² = 0.02560, and χ = (2 × (-569.9263620) − (-570.5761853) − (-569.2765929)) / 0.05² = 0.02167. From these U = 7.09 eV.

For Hund's J the two spins are counted apart. With the density held they are half the sum and half the difference of the charge and the moment.

| Run | Lowering of ↑ (eV) | Of ↓ (eV) | ↑ electrons | ↓ electrons |
| --- | --- | --- | --- | --- |
| bare | 0.1 | 0.1 | 6.9780 | 6.0100 |
| bare | -0.1 | -0.1 | 6.9770 | 6.0060 |
| bare | 0.1 | -0.1 | 6.9775 | 6.0055 |
| bare | -0.1 | 0.1 | 6.9770 | 6.0100 |
| screened | 0.1 | 0.1 | 6.9829 | 6.0142 |
| screened | -0.1 | -0.1 | 6.9828 | 6.0116 |
| screened | 0.1 | -0.1 | 6.9837 | 6.0115 |
| screened | -0.1 | 0.1 | 6.9827 | 6.0148 |

Half the sum of the two kinds of shift's slopes is the answer to ↑ alone, and half their difference that to ↓ alone. With a row for each spin that answers and a column for each that is shifted, χ₀ = [[0.0037, 0.0012], [-0.0012, 0.0212]] and χ = [[0.0027, -0.0022], [-0.0018, 0.0148]]. Moving the printed numbers at random by their rounding moves J by more than 0.3 eV, so these matrices give none.

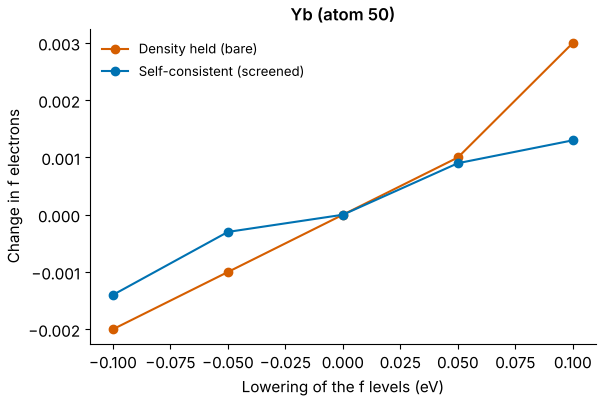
The electrons that one atom's shell gains as its levels are lowered, in the cell of 50 atoms. U is the inverse slope of the screened line less that of the bare one.

#### Results of the linear response

Yb (atom 50) has U = 11.04 eV in the cell of 50 atoms, from the energies, since the counts have too few digits. Its errors are 23.04 eV from the difference between counts and energies, 3.94 eV from halving the shift (by the energies), or 23.37 eV in quadrature.

### The U that is adopted

All of this crystal's polymorphs share one U for each element, so that their results can be compared. It was fixed on polymorph F2, and is rounded to 0.1 eV. Yb takes the U that matches HSE06's gap, since an f shell bonds little, and its U mainly places its levels.

| Element | U (eV) | Fixed by |
| --- | --- | --- |
| Yb | 6.9 | HSE06's gap |

### Wall times of this state's scan and responses

```
VASP, r²SCAN+U at U = 4 eV, begun from free atoms: 50 atoms, 2×2×1 k-mesh, 8888 s with any restarts, on 60 CPU cores (AMD EPYC)
VASP, r²SCAN+U at U = 2 eV, begun from another U's orbitals: 50 atoms, 2×2×1 k-mesh, 490 s with any restarts, on 60 CPU cores (AMD EPYC)
VASP, r²SCAN+U at U = 0 eV, begun from another U's orbitals: 50 atoms, 2×2×1 k-mesh, 1407 s with any restarts, on 60 CPU cores (AMD EPYC)
VASP, r²SCAN+U at U = 6 eV, begun from another U's orbitals: 50 atoms, 2×2×1 k-mesh, 1105 s with any restarts, on 60 CPU cores (AMD EPYC)
VASP, r²SCAN+U at U = 8 eV, begun from another U's orbitals: 50 atoms, 2×2×1 k-mesh, 401 s with any restarts, on 60 CPU cores (AMD EPYC)
VASP, r²SCAN+U at U = 10 eV, begun from another U's orbitals: 50 atoms, 2×2×1 k-mesh, 543 s with any restarts, on 60 CPU cores (AMD EPYC)
VASP, r²SCAN's ground state, from free atoms: 50 atoms, 2×2×2 k-mesh, 5305 s with any restarts, on 60 CPU cores (AMD EPYC)
VASP, r²SCAN, with the density held, after a shift of 0 eV on atom 50: 50 atoms, 2×2×2 k-mesh, 95 s with any restarts, on 60 CPU cores (AMD EPYC)
VASP, r²SCAN, with the density held, after a shift of 0.1 eV on atom 50: 50 atoms, 2×2×2 k-mesh, 103 s with any restarts, on 60 CPU cores (AMD EPYC)
VASP, r²SCAN, with the density held, after a shift of -0.1 eV on atom 50: 50 atoms, 2×2×2 k-mesh, 104 s with any restarts, on 60 CPU cores (AMD EPYC)
VASP, r²SCAN, self-consistent, after a shift of 0.1 eV on atom 50: 50 atoms, 2×2×2 k-mesh, 153 s with any restarts, on 60 CPU cores (AMD EPYC)
VASP, r²SCAN, self-consistent, after a shift of -0.1 eV on atom 50: 50 atoms, 2×2×2 k-mesh, 165 s with any restarts, on 60 CPU cores (AMD EPYC)
VASP, r²SCAN, with the density held, after a shift of 0.05 eV on atom 50: 50 atoms, 2×2×2 k-mesh, 104 s with any restarts, on 60 CPU cores (AMD EPYC)
VASP, r²SCAN, with the density held, after a shift of -0.05 eV on atom 50: 50 atoms, 2×2×2 k-mesh, 100 s with any restarts, on 60 CPU cores (AMD EPYC)
VASP, r²SCAN, self-consistent, after a shift of 0.05 eV on atom 50: 50 atoms, 2×2×2 k-mesh, 139 s with any restarts, on 60 CPU cores (AMD EPYC)
VASP, r²SCAN, self-consistent, after a shift of -0.05 eV on atom 50: 50 atoms, 2×2×2 k-mesh, 142 s with any restarts, on 60 CPU cores (AMD EPYC)
VASP, r²SCAN, with the density held, after opposite shifts of 0.1 eV on atom 50: 50 atoms, 2×2×2 k-mesh, 102 s with any restarts, on 60 CPU cores (AMD EPYC)
VASP, r²SCAN, with the density held, after opposite shifts of -0.1 eV on atom 50: 50 atoms, 2×2×2 k-mesh, 105 s with any restarts, on 60 CPU cores (AMD EPYC)
VASP, r²SCAN, self-consistent, after opposite shifts of 0.1 eV on atom 50: 50 atoms, 2×2×2 k-mesh, 160 s with any restarts, on 60 CPU cores (AMD EPYC)
VASP, r²SCAN, self-consistent, after opposite shifts of -0.1 eV on atom 50: 50 atoms, 2×2×2 k-mesh, 154 s with any restarts, on 60 CPU cores (AMD EPYC)
VASP, HSE06, begun from r²SCAN+U's orbitals: 50 atoms, 2×2×1 k-mesh, 3751 s with any restarts, on 48 CPU cores (AMD EPYC)
```

### Limits

The open shells' moments start parallel. That need not be the lowest spin order, so gaps in another order or on another k-mesh will differ. There is no spin–orbit coupling, and the atoms are held where r²SCAN+rVV10 put them. The runs leave out rVV10. A U belongs to the projectors on which it acts, here those of VASP's Yb_h, and doesn't carry over to another code or another PAW file. An open f shell can have several metastable orbital fillings, which weren't searched, and its moment here is of spin alone. Only the atoms named were shifted. Any other kind of site may answer differently, which the errors leave out. A matched U is a fit to HSE06, and the linear response's is a curvature of r²SCAN's energy, so the two need not agree, and neither's error covers their difference. The response is from one cell only, whose size is untested, for Yb (atom 50). The response's U is taken from the energies, as the counts have too few digits, for Yb (atom 50). The moment on Yb changes by only 0.0023 μB per eV, so it fixes the Hubbard U poorly.

## Charges and bonding of LaYb2Ge3F19 in polymorph F2

Values are for ordering F2-1 (P1) alone. It stands for 100% of this polymorph's weight at 300 K, which includes any orderings that have no DFT of their own.

Bader's analysis divides space at the surfaces across which the electron density has no gradient, so that each nucleus has a basin. The basins were found in the density of all electrons, rebuilt from the projector-augmented waves, with the weights of Yu and Trinkle in critic2. The smooth valence density was then added up in them, since a grid can't resolve the cusps at the nuclei.

The cell has 50 atoms, and these vectors in Å, which fix the axes x, y and z and all fractional coordinates: a₁ = (7.8532, 0.0150, 0.0220); a₂ = (1.4165, 7.7732, 0.0036); a₃ = (3.5083, -0.3222, 11.0769). The density is that of r²SCAN+rVV10 in VASP at 600 eV, on a 3×2×2 mesh of k-points, and is tabulated on a grid of 120×120×180 points. A Hubbard U − J of 6.9 eV on the f shell of Yb is added, as calculated in VASP for this composition, chosen within the range tried to match HSE06's gap, and the structure is kept as it was relaxed, without a U and with the relaxation's own spins. The spins are in the lowest collinear order that was found for a cell of 50 atoms, with all parallel.

```
       N       E                     dE             d eps       ncg     rms          rms(c)
DAV:   1    -0.553191603425E+03   -0.55319E+03   -0.27266E-03 15495   0.294E-01    0.329E-01
DAV:   2    -0.553191645716E+03   -0.42291E-04   -0.43405E-04  9560   0.112E-01    0.305E-01
DAV:   3    -0.553191655429E+03   -0.97132E-05   -0.10596E-04  7330   0.804E-02    0.291E-01
DAV:   4    -0.553191654904E+03    0.52492E-06   -0.47095E-05  6810   0.166E-01    0.131E-01
DAV:   5    -0.553191657110E+03   -0.22061E-05   -0.30320E-05  6260   0.752E-02
   1 F= -.55319166E+03 E0= -.55319166E+03  d E =-.905845E-21  mag=     4.0000
```

This is critic2's table, with the atoms in order of atomic number. Volumes are in bohr³, each of 0.14818 Å³. The last column has the valence electrons in each basin, and the columns cp, ncp and mult, which label the sites, aren't used. Nor are Pop and Lap, the sums of the whole density and its Laplacian, which the cusps spoil.

```
* Integrated atomic properties
# Integrable properties 1 to 4
# Id   cp   ncp   Name  Z   mult     Volume            Pop             Lap          electrons
  1    1    1      F    9   --   9.52002926E+01  9.78076805E+00  4.69483580E-02  7.74675932E+00
  2    2    2      F    9   --   9.18721325E+01  9.99234348E+00  1.14596973E-01  7.76211013E+00
  3    3    3      F    9   --   9.63478939E+01  9.76501198E+00  4.61828152E-01  7.75515270E+00
  4    4    4      F    9   --   9.36053363E+01  9.77869869E+00 -4.30519782E-02  7.78180816E+00
  5    5    5      F    9   --   9.57705123E+01  9.71352199E+00 -1.53446873E-01  7.74783252E+00
  6    6    6      F    9   --   1.04026189E+02  9.73355958E+00  2.70636572E-02  7.78565911E+00
  7    7    7      F    9   --   8.64242402E+01  9.68925637E+00 -4.77589308E-01  7.73752226E+00
  8    8    8      F    9   --   8.81784226E+01  9.69429591E+00 -1.54065080E-02  7.75846774E+00
  9    9    9      F    9   --   9.43345267E+01  9.71038713E+00  7.55410567E-01  7.75980077E+00
  10   10   10     F    9   --   8.98903333E+01  9.76713007E+00  1.15090085E-01  7.76175143E+00
  11   11   11     F    9   --   9.58225275E+01  9.72921547E+00  6.97421155E-01  7.75494491E+00
  12   12   12     F    9   --   9.48213382E+01  9.72471711E+00  1.54571879E+00  7.75643252E+00
  13   13   13     F    9   --   9.69290820E+01  9.71131265E+00 -3.52384147E-01  7.74700479E+00
  14   14   14     F    9   --   1.02283283E+02  9.79096046E+00 -4.76275630E-01  7.79228052E+00
  15   15   15     F    9   --   9.46844876E+01  9.96543846E+00  1.62779826E-01  7.77184589E+00
  16   16   16     F    9   --   9.06812780E+01  9.70447488E+00  1.42534970E+00  7.75672719E+00
  17   17   17     F    9   --   9.00254863E+01  9.75612966E+00 -2.64003120E+00  7.75353221E+00
  18   18   18     F    9   --   9.75802263E+01  9.83858439E+00 -3.59231028E-01  7.75413334E+00
  19   19   19     F    9   --   9.67873008E+01  9.71685753E+00 -1.04789317E-01  7.73707799E+00
  20   20   20     F    9   --   9.39971606E+01  9.79268276E+00 -1.75577103E+00  7.74670684E+00
  21   21   21     F    9   --   8.02672105E+01  9.80259639E+00 -2.35353161E-01  7.79145745E+00
  22   22   22     F    9   --   9.53855964E+01  9.73322939E+00 -1.61000689E-01  7.74638745E+00
  23   23   23     F    9   --   9.13668764E+01  9.75091018E+00 -1.20668049E-01  7.76110915E+00
  24   24   24     F    9   --   9.51841784E+01  9.72755938E+00 -8.51890856E-01  7.74913302E+00
  25   25   25     F    9   --   9.34818107E+01  9.72077110E+00 -2.82033702E+00  7.74815999E+00
  26   26   26     F    9   --   9.55513042E+01  1.00513186E+01 -3.47282956E+00  7.75279302E+00
  27   27   27     F    9   --   1.05951135E+02  9.74619104E+00  1.46179802E-01  7.77940569E+00
  28   28   28     F    9   --   8.80542113E+01  9.73731424E+00 -3.41156657E-02  7.77989342E+00
  29   29   29     F    9   --   9.86319647E+01  9.76329787E+00  5.93169268E-01  7.78732375E+00
  30   30   30     F    9   --   9.57572821E+01  9.73214461E+00 -2.51435951E-01  7.73885091E+00
  31   31   31     F    9   --   1.00826408E+02  9.70131415E+00 -2.96591495E-02  7.75403586E+00
  32   32   32     F    9   --   9.39009327E+01  9.72217015E+00  8.70980197E-01  7.75081461E+00
  33   33   33     F    9   --   8.80778125E+01  9.84270298E+00  1.24102026E+00  7.77150866E+00
  34   34   34     F    9   --   1.04571515E+02  9.71552078E+00  4.22811456E-01  7.78071483E+00
  35   35   35     F    9   --   9.48190575E+01  9.72177954E+00 -9.16567475E-02  7.73450102E+00
  36   36   36     F    9   --   9.70926500E+01  9.75044413E+00 -8.06587484E+00  7.75345070E+00
  37   37   37     F    9   --   9.16058562E+01  9.76357447E+00 -2.24504053E-01  7.74868912E+00
  38   38   38     F    9   --   9.36748911E+01  9.72329324E+00 -1.96902280E-01  7.75264919E+00
  39   39   39     Ge   32  --   3.68808657E+01  2.78080392E+01  1.82327075E+00  1.11737995E+01
  40   40   40     Ge   32  --   1.30957249E+02  2.98155674E+01  1.12986581E-01  1.24434504E+01
  41   41   41     Ge   32  --   3.65937920E+01  3.11017070E+01  6.57908182E+00  1.11702573E+01
  42   42   42     Ge   32  --   3.67633536E+01  2.79211917E+01 -6.83153399E-02  1.11781634E+01
  43   43   43     Ge   32  --   3.64604329E+01  2.88150386E+01  4.69373367E+00  1.11704662E+01
  44   44   44     Ge   32  --   1.34491725E+02  2.91370080E+01 -1.66700612E+00  1.24505691E+01
  45   45   45     La   57  --   1.20342577E+02  5.24577625E+01  1.20697352E+00  8.57005438E+00
  46   46   46     La   57  --   1.12770887E+02  5.29341412E+01 -6.45388024E-01  8.55839540E+00
  47   47   47     Yb   70  --   8.05257038E+01  6.37371334E+01 -9.67142122E-01  2.16274934E+01
  48   48   48     Yb   70  --   7.77873853E+01  6.75675908E+01  3.09850404E-01  2.15854994E+01
  49   49   49     Yb   70  --   8.17466995E+01  6.59272131E+01 -2.77047694E+00  2.16232031E+01
  50   50   50     Yb   70  --   7.86614046E+01  6.63987097E+01  5.70026859E+00  2.16002148E+01
------------------------------------------------------------------------------------------------
  Sum                            4.55744482E+03  9.14682581E+02 -1.61612945E-11  4.67999995E+02
```

critic2 took 5.9 s, reading the grids included, with 16 threads (AMD EPYC).

The basins hold 468.000 of the cell's 468 valence electrons, and fill 675.34 of its 675.34 Å³. An atom's charge is the valence count that the calculation gives it, less the electrons N in its basin. Its radius is that of a sphere of the basin's volume.

The moments are sums of VASP's spin density in soft-edged spheres round the atoms, as large as can be without overlapping (radii Yb 0.96 Å). They miss the spin between the spheres, so they can lie below VASP's projected moments.

| Site | Atoms | Fractional position | Valence | N | Charge (e) | Volume (Å³) | Radius (Å) | Moment in a sphere (μB) |
| --- | --- | --- | --- | --- | --- | --- | --- | --- |
| La1 | 1 | 0.152 0.104 0.871 | 11 | 8.570 | +2.430 | 17.83 | 1.62 | 0.00 |
| La2 | 1 | 0.015 0.637 0.251 | 11 | 8.558 | +2.442 | 16.71 | 1.59 | 0.00 |
| Yb1 | 1 | 0.595 0.994 0.535 | 24 | 21.628 | +2.372 | 11.93 | 1.42 | +0.99 |
| Yb2 | 1 | 0.766 0.491 0.859 | 24 | 21.585 | +2.415 | 11.53 | 1.40 | +0.99 |
| Yb3 | 1 | 0.579 0.493 0.549 | 24 | 21.623 | +2.377 | 12.11 | 1.42 | +0.99 |
| Yb4 | 1 | 0.647 0.010 0.216 | 24 | 21.600 | +2.400 | 11.66 | 1.41 | +0.99 |
| Ge1 | 1 | 0.572 0.523 0.209 | 14 | 11.174 | +2.826 | 5.47 | 1.09 | 0.00 |
| Ge2 | 1 | 0.093 0.834 0.541 | 14 | 12.444 | +1.556 | 19.41 | 1.67 | 0.00 |
| Ge3 | 1 | 0.676 0.014 0.861 | 14 | 11.170 | +2.830 | 5.42 | 1.09 | 0.00 |
| Ge4 | 1 | 0.122 0.104 0.228 | 14 | 11.178 | +2.822 | 5.45 | 1.09 | 0.00 |
| Ge5 | 1 | 0.244 0.576 0.881 | 14 | 11.171 | +2.829 | 5.40 | 1.09 | 0.00 |
| Ge6 | 1 | 0.113 0.373 0.558 | 14 | 12.451 | +1.549 | 19.93 | 1.68 | 0.00 |
| F1 | 1 | 0.649 0.578 0.051 | 7 | 7.747 | -0.747 | 14.11 | 1.50 | 0.00 |
| F2 | 1 | 0.158 0.691 0.406 | 7 | 7.762 | -0.762 | 13.61 | 1.48 | 0.00 |
| F3 | 1 | 0.540 0.752 0.246 | 7 | 7.755 | -0.755 | 14.28 | 1.50 | 0.00 |
| F4 | 1 | 0.830 0.540 0.434 | 7 | 7.782 | -0.782 | 13.87 | 1.49 | 0.00 |
| F5 | 1 | 0.162 0.882 0.181 | 7 | 7.748 | -0.748 | 14.19 | 1.50 | 0.00 |
| F6 | 1 | 0.335 0.038 0.674 | 7 | 7.786 | -0.786 | 15.42 | 1.54 | 0.00 |
| F7 | 1 | 0.804 0.487 0.206 | 7 | 7.737 | -0.737 | 12.81 | 1.45 | 0.00 |
| F8 | 1 | 0.061 0.603 0.625 | 7 | 7.758 | -0.758 | 13.07 | 1.46 | 0.00 |
| F9 | 1 | 0.652 0.045 0.713 | 7 | 7.760 | -0.760 | 13.98 | 1.49 | 0.00 |
| F10 | 1 | 0.851 0.838 0.549 | 7 | 7.762 | -0.762 | 13.32 | 1.47 | 0.00 |
| F11 | 1 | 0.920 0.999 0.803 | 7 | 7.755 | -0.755 | 14.20 | 1.50 | 0.00 |
| F12 | 1 | 0.508 0.481 0.369 | 7 | 7.756 | -0.756 | 14.05 | 1.50 | 0.00 |
| F13 | 1 | 0.190 0.804 0.913 | 7 | 7.747 | -0.747 | 14.36 | 1.51 | 0.00 |
| F14 | 1 | 0.718 0.489 0.684 | 7 | 7.792 | -0.792 | 15.16 | 1.54 | 0.00 |
| F15 | 1 | 0.875 0.818 0.127 | 7 | 7.772 | -0.772 | 14.03 | 1.50 | 0.00 |
| F16 | 1 | 0.880 0.130 0.240 | 7 | 7.757 | -0.757 | 13.44 | 1.47 | 0.00 |
| F17 | 1 | 0.022 0.590 0.861 | 7 | 7.753 | -0.753 | 13.34 | 1.47 | 0.00 |
| F18 | 1 | 0.716 0.781 0.840 | 7 | 7.754 | -0.754 | 14.46 | 1.51 | 0.00 |
| F19 | 1 | 0.440 0.013 0.917 | 7 | 7.737 | -0.737 | 14.34 | 1.51 | 0.00 |
| F20 | 1 | 0.151 0.165 0.073 | 7 | 7.747 | -0.747 | 13.93 | 1.49 | 0.00 |
| F21 | 1 | 0.764 0.874 0.355 | 7 | 7.792 | -0.792 | 11.89 | 1.42 | 0.00 |
| F22 | 1 | 0.103 0.324 0.270 | 7 | 7.746 | -0.746 | 14.13 | 1.50 | 0.00 |
| F23 | 1 | 0.899 0.303 0.957 | 7 | 7.761 | -0.761 | 13.54 | 1.48 | 0.00 |
| F24 | 1 | 0.601 0.295 0.173 | 7 | 7.749 | -0.749 | 14.10 | 1.50 | 0.00 |
| F25 | 1 | 0.462 0.569 0.905 | 7 | 7.748 | -0.748 | 13.85 | 1.49 | 0.00 |
| F26 | 1 | 0.366 0.075 0.200 | 7 | 7.753 | -0.753 | 14.16 | 1.50 | 0.00 |
| F27 | 1 | 0.701 0.227 0.514 | 7 | 7.779 | -0.779 | 15.70 | 1.55 | 0.00 |
| F28 | 1 | 0.019 0.314 0.725 | 7 | 7.780 | -0.780 | 13.05 | 1.46 | 0.00 |
| F29 | 1 | 0.496 0.759 0.526 | 7 | 7.787 | -0.787 | 14.62 | 1.52 | 0.00 |
| F30 | 1 | 0.152 0.532 0.037 | 7 | 7.739 | -0.739 | 14.19 | 1.50 | 0.00 |
| F31 | 1 | 0.079 0.044 0.381 | 7 | 7.754 | -0.754 | 14.94 | 1.53 | 0.00 |
| F32 | 1 | 0.646 0.248 0.872 | 7 | 7.751 | -0.751 | 13.91 | 1.49 | 0.00 |
| F33 | 1 | 0.343 0.357 0.582 | 7 | 7.771 | -0.771 | 13.05 | 1.46 | 0.00 |
| F34 | 1 | 0.478 0.095 0.397 | 7 | 7.781 | -0.781 | 15.50 | 1.55 | 0.00 |
| F35 | 1 | 0.349 0.545 0.199 | 7 | 7.734 | -0.734 | 14.05 | 1.50 | 0.00 |
| F36 | 1 | 0.691 0.004 0.012 | 7 | 7.753 | -0.753 | 14.39 | 1.51 | 0.00 |
| F37 | 1 | 0.299 0.349 0.843 | 7 | 7.749 | -0.749 | 13.57 | 1.48 | 0.00 |
| F38 | 1 | 0.348 0.614 0.724 | 7 | 7.753 | -0.753 | 13.88 | 1.49 | 0.00 |

For an error bar the charges were found again in r²SCAN+U with lighter settings: 500 eV, a 2×1×1 mesh, a grid of 96×96×144 points and no rVV10.

```
* Integrated atomic properties
# Integrable properties 1 to 4
# Id   cp   ncp   Name  Z   mult     Volume            Pop             Lap          electrons
  1    1    1      F    9   --   9.54554635E+01  9.62304209E+00 -3.96081167E+00  7.74707487E+00
  2    2    2      F    9   --   9.18113273E+01  9.66361259E+00  1.86778189E-01  7.76252931E+00
  3    3    3      F    9   --   9.63489135E+01  9.73590893E+00  5.02109884E+00  7.75615370E+00
  4    4    4      F    9   --   9.36157546E+01  9.71729910E+00 -1.23442602E+00  7.78259829E+00
  5    5    5      F    9   --   9.57643063E+01  9.66901772E+00 -3.59704432E-01  7.74849923E+00
  6    6    6      F    9   --   1.04009330E+02  9.80784019E+00  2.78466441E-01  7.78613599E+00
  7    7    7      F    9   --   8.64547493E+01  9.71876086E+00  5.53591572E+00  7.73714171E+00
  8    8    8      F    9   --   8.82438700E+01  1.01683691E+01  2.40462229E-01  7.76313168E+00
  9    9    9      F    9   --   9.45242915E+01  9.65459367E+00 -1.72795445E+00  7.75975450E+00
  10   10   10     F    9   --   8.99029097E+01  9.69482835E+00 -2.61599349E+01  7.76224203E+00
  11   11   11     F    9   --   9.57906482E+01  9.75234106E+00 -1.22952424E+00  7.75458111E+00
  12   12   12     F    9   --   9.50100335E+01  9.92468597E+00  6.42803680E-01  7.75677123E+00
  13   13   13     F    9   --   9.68754251E+01  9.66825087E+00  3.98246861E-01  7.74783523E+00
  14   14   14     F    9   --   1.02245958E+02  9.78184345E+00  3.97613307E-01  7.79227980E+00
  15   15   15     F    9   --   9.46168431E+01  9.67964908E+00  3.35612931E-01  7.77272066E+00
  16   16   16     F    9   --   9.07385816E+01  9.61657157E+00  1.43740117E+00  7.75718702E+00
  17   17   17     F    9   --   8.99577719E+01  9.79188511E+00  2.59951180E-01  7.75355739E+00
  18   18   18     F    9   --   9.72908796E+01  9.92805678E+00  7.83067501E-01  7.75455020E+00
  19   19   19     F    9   --   9.66909297E+01  9.79033428E+00 -1.89631082E-01  7.73601222E+00
  20   20   20     F    9   --   9.38100614E+01  9.66969700E+00 -3.50590504E+00  7.74648671E+00
  21   21   21     F    9   --   8.02354856E+01  9.83656194E+00  1.48121611E+00  7.79251323E+00
  22   22   22     F    9   --   9.57045685E+01  1.00401170E+01  9.43913506E-02  7.74784203E+00
  23   23   23     F    9   --   9.12408226E+01  9.82424355E+00  2.19467316E-01  7.76142866E+00
  24   24   24     F    9   --   9.49769956E+01  9.74503783E+00 -1.02011290E+00  7.74954039E+00
  25   25   25     F    9   --   9.33637668E+01  9.63691089E+00  1.73415016E-01  7.74776041E+00
  26   26   26     F    9   --   9.54681393E+01  9.82721572E+00 -1.11824198E+01  7.75271055E+00
  27   27   27     F    9   --   1.05936580E+02  9.90992808E+00  9.39770562E-02  7.78276234E+00
  28   28   28     F    9   --   8.80126090E+01  9.77076622E+00 -4.11971320E-01  7.77921142E+00
  29   29   29     F    9   --   9.85088746E+01  9.75861507E+00 -2.39781362E+00  7.79042128E+00
  30   30   30     F    9   --   9.60970327E+01  9.74570812E+00 -8.35395231E-01  7.73852162E+00
  31   31   31     F    9   --   1.00864957E+02  9.71498347E+00  1.99797103E-01  7.75232060E+00
  32   32   32     F    9   --   9.37875440E+01  9.71759848E+00  2.20076470E-01  7.75139943E+00
  33   33   33     F    9   --   8.80177116E+01  9.79797568E+00 -3.59497537E+00  7.77199575E+00
  34   34   34     F    9   --   1.04656818E+02  9.98281291E+00 -4.64181879E-01  7.78118313E+00
  35   35   35     F    9   --   9.48221416E+01  9.61311545E+00  6.09415426E+00  7.73366161E+00
  36   36   36     F    9   --   9.73991849E+01  9.64706535E+00 -8.21934948E+00  7.75333969E+00
  37   37   37     F    9   --   9.14852686E+01  9.64325452E+00  1.23033886E+00  7.74926453E+00
  38   38   38     F    9   --   9.41597716E+01  9.70538004E+00 -5.06102994E-01  7.75271454E+00
  39   39   39     Ge   32  --   3.68836851E+01  3.66178857E+01 -6.84882432E+00  1.11750831E+01
  40   40   40     Ge   32  --   1.30679802E+02  4.68734234E+01  2.66605260E+01  1.24431333E+01
  41   41   41     Ge   32  --   3.66134860E+01  2.86656176E+01  4.23084079E-01  1.11728312E+01
  42   42   42     Ge   32  --   3.67573610E+01  2.85192770E+01  1.78697301E+00  1.11790495E+01
  43   43   43     Ge   32  --   3.64618909E+01  2.77119446E+01  8.25433330E-01  1.11718807E+01
  44   44   44     Ge   32  --   1.33596763E+02  3.00871880E+01  5.05558232E+00  1.24459555E+01
  45   45   45     La   57  --   1.20484964E+02  5.25685203E+01  2.27634981E+00  8.56817776E+00
  46   46   46     La   57  --   1.12928509E+02  5.28393252E+01 -5.95291970E-01  8.55585387E+00
  47   47   47     Yb   70  --   8.05947238E+01  6.51920260E+01 -1.30788338E+00  2.16220561E+01
  48   48   48     Yb   70  --   7.79101889E+01  6.32353285E+01  1.87809239E+00  2.15837305E+01
  49   49   49     Yb   70  --   8.18092155E+01  6.44126444E+01 -5.42083547E+00  2.16184875E+01
  50   50   50     Yb   70  --   7.87453592E+01  8.85164205E+01  1.70174373E+01  2.15977384E+01
  51    --   --    ??   --  --   8.25473140E-02  1.99723839E-04 -7.46802879E-02  1.99722086E-04
------------------------------------------------------------------------------------------------
  Sum                            4.55744482E+03  9.56213679E+02  8.25706170E-12  4.68000011E+02
```

critic2 took 3.9 s, reading the grids included, with 16 threads (Intel(R) Xeon(R) Processor).

Then they were found with those settings in the hybrid HSE06, with no U.

```
       N       E                     dE             d eps       ncg     rms          rms(c)
DAV:   1    -0.349614482632E+03   -0.34961E+03   -0.33049E+00  3264   0.992E+01    0.197E+01
DAV:   2    -0.350031300380E+03   -0.41682E+00   -0.42203E+00  3912   0.161E+01    0.328E+01
DAV:   3    -0.350116606171E+03   -0.85306E-01   -0.80311E-01  3856   0.952E+00    0.264E+01
DAV:   4    -0.350148186611E+03   -0.31580E-01   -0.37154E-01  3888   0.475E+00    0.196E+01
DAV:   5    -0.350154127082E+03   -0.59405E-02   -0.86825E-02  3320   0.456E+00    0.165E+01
DAV:   6    -0.350155220394E+03   -0.10933E-02   -0.34141E-02  3040   0.136E+00    0.132E+01
DAV:   7    -0.350155981423E+03   -0.76103E-03   -0.21407E-02  2928   0.825E-01    0.915E+00
DAV:   8    -0.350155443708E+03    0.53771E-03   -0.17752E-03  1520   0.955E-01    0.676E+00
DAV:   9    -0.350155091734E+03    0.35197E-03   -0.13055E-03  1512   0.990E-01    0.507E+00
DAV:  10    -0.350154980714E+03    0.11102E-03   -0.16179E-03  1536   0.764E-01    0.378E+00
DAV:  11    -0.350155163156E+03   -0.18244E-03   -0.32806E-03  1752   0.561E-01    0.275E+00
DAV:  12    -0.350155383297E+03   -0.22014E-03   -0.26654E-03  1600   0.534E-01    0.196E+00
DAV:  13    -0.350155498287E+03   -0.11499E-03   -0.12543E-03  1304   0.510E-01    0.143E+00
DAV:  14    -0.350155692110E+03   -0.19382E-03   -0.19360E-03  1376   0.486E-01
   1 F= -.35015569E+03 E0= -.35015569E+03  d E =-.292186E-41  mag=     4.0000
```

```
* Integrated atomic properties
# Integrable properties 1 to 4
# Id   cp   ncp   Name  Z   mult     Volume            Pop             Lap          electrons
  1    1    1      F    9   --   9.55409168E+01  9.62942330E+00 -4.02512532E+00  7.75310851E+00
  2    2    2      F    9   --   9.21674351E+01  9.67645977E+00  1.44858216E-01  7.77514395E+00
  3    3    3      F    9   --   9.64679963E+01  9.74184074E+00  5.03700733E+00  7.76191031E+00
  4    4    4      F    9   --   9.38707058E+01  9.73131367E+00 -1.26472107E+00  7.79639015E+00
  5    5    5      F    9   --   9.60016442E+01  9.67624217E+00 -1.29324569E-01  7.75543156E+00
  6    6    6      F    9   --   1.04284364E+02  9.82212815E+00  1.72562965E-01  7.80024783E+00
  7    7    7      F    9   --   8.65784630E+01  9.72612059E+00  6.20064219E+00  7.74421817E+00
  8    8    8      F    9   --   8.85756923E+01  1.01821101E+01  2.05491673E-01  7.77676670E+00
  9    9    9      F    9   --   9.45700180E+01  9.65988298E+00 -1.58266825E+00  7.76491694E+00
  10   10   10     F    9   --   9.00918118E+01  9.70619207E+00 -2.59913598E+01  7.77343240E+00
  11   11   11     F    9   --   9.60210523E+01  9.76044094E+00 -1.16425433E+00  7.76257747E+00
  12   12   12     F    9   --   9.50966073E+01  9.93085632E+00  5.69344272E-01  7.76286060E+00
  13   13   13     F    9   --   9.69738822E+01  9.67536310E+00  6.63091435E-01  7.75468900E+00
  14   14   14     F    9   --   1.02414469E+02  9.79277978E+00  4.76931429E-01  7.80315154E+00
  15   15   15     F    9   --   9.49000157E+01  9.69337669E+00  3.74113047E-01  7.78605227E+00
  16   16   16     F    9   --   9.08341958E+01  9.62283169E+00  1.18724281E+00  7.76321171E+00
  17   17   17     F    9   --   9.00079813E+01  9.79774503E+00  2.18514073E-01  7.75915137E+00
  18   18   18     F    9   --   9.73577029E+01  9.93389385E+00  7.88376225E-01  7.76027627E+00
  19   19   19     F    9   --   9.68520639E+01  9.79743663E+00 -2.85745556E-01  7.74291003E+00
  20   20   20     F    9   --   9.39422177E+01  9.67729580E+00 -3.59437658E+00  7.75374786E+00
  21   21   21     F    9   --   8.03956132E+01  9.84793324E+00  1.26550568E+00  7.80378802E+00
  22   22   22     F    9   --   9.58020667E+01  1.00471174E+01  1.55912592E-01  7.75474054E+00
  23   23   23     F    9   --   9.15410336E+01  9.83850028E+00  1.91544185E-01  7.77535634E+00
  24   24   24     F    9   --   9.50027637E+01  9.75073871E+00 -1.03617349E+00  7.75501208E+00
  25   25   25     F    9   --   9.33918387E+01  9.64305775E+00  1.79416391E-01  7.75357096E+00
  26   26   26     F    9   --   9.54468626E+01  9.83309663E+00 -1.05241296E+01  7.75838830E+00
  27   27   27     F    9   --   1.06102099E+02  9.91922642E+00  9.25521709E-02  7.79227734E+00
  28   28   28     F    9   --   8.83072123E+01  9.78393984E+00 -4.28492760E-01  7.79216961E+00
  29   29   29     F    9   --   9.86304072E+01  9.76865655E+00 -1.73906383E+00  7.80062004E+00
  30   30   30     F    9   --   9.62174893E+01  9.75246082E+00 -8.05579166E-01  7.74494829E+00
  31   31   31     F    9   --   1.01038009E+02  9.72350817E+00  1.24570687E-01  7.76069428E+00
  32   32   32     F    9   --   9.39291573E+01  9.72339584E+00  1.65440186E-01  7.75698670E+00
  33   33   33     F    9   --   8.81966912E+01  9.80937254E+00 -3.55843607E+00  7.78326264E+00
  34   34   34     F    9   --   1.04914403E+02  9.99434250E+00 -2.50265512E-01  7.79277914E+00
  35   35   35     F    9   --   9.48843379E+01  9.61991477E+00  6.73876416E+00  7.74012230E+00
  36   36   36     F    9   --   9.73996976E+01  9.65282785E+00 -8.21219074E+00  7.75890302E+00
  37   37   37     F    9   --   9.16898099E+01  9.65071787E+00  1.20960235E+00  7.75647778E+00
  38   38   38     F    9   --   9.42587471E+01  9.71116475E+00 -5.85081927E-01  7.75833267E+00
  39   39   39     Ge   32  --   3.65548365E+01  3.66003525E+01 -8.25185106E+00  1.11575054E+01
  40   40   40     Ge   32  --   1.29938745E+02  4.68433128E+01  2.60530277E+01  1.24140097E+01
  41   41   41     Ge   32  --   3.62860013E+01  2.86485898E+01  3.77629139E-01  1.11556034E+01
  42   42   42     Ge   32  --   3.64323047E+01  2.85021541E+01  1.57559560E+00  1.11616972E+01
  43   43   43     Ge   32  --   3.61434935E+01  2.76949915E+01  7.83713347E-01  1.11547150E+01
  44   44   44     Ge   32  --   1.32901125E+02  3.00563913E+01  5.22411734E+00  1.24160551E+01
  45   45   45     La   57  --   1.19456118E+02  5.25262222E+01  2.23998464E+00  8.52649053E+00
  46   46   46     La   57  --   1.12018741E+02  5.27990498E+01 -7.71493489E-01  8.51625941E+00
  47   47   47     Yb   70  --   8.02975405E+01  6.51626141E+01 -1.21633024E+00  2.15938403E+01
  48   48   48     Yb   70  --   7.76661490E+01  6.32062451E+01  1.70464107E+00  2.15552310E+01
  49   49   49     Yb   70  --   8.15082444E+01  6.43840551E+01 -5.30456720E+00  2.15907990E+01
  50   50   50     Yb   70  --   7.84793041E+01  8.84850457E+01  1.66557512E+01  2.15690263E+01
  51    --   --    ??   --  --   6.47392307E-02  1.53833168E-04 -5.47135419E-02  1.54108980E-04
------------------------------------------------------------------------------------------------
  Sum                            4.55744482E+03  9.56212883E+02 -1.03603515E-11  4.68000011E+02
```

The error bar is the root of the sum of the squares of the two changes in each element's mean. It covers the settings and the choice between these two functionals, and not the choice of how to divide space.

| Element | First run (e) | Lighter settings (e) | HSE06 (e) | ± |
| --- | --- | --- | --- | --- |
| La | +2.436 | +2.438 | +2.479 | 0.041 |
| Yb | +2.391 | +2.394 | +2.423 | 0.029 |
| Ge | +2.402 | +2.402 | +2.423 | 0.021 |
| F | -0.759 | -0.760 | -0.768 | 0.009 |

Hirshfeld's rule divides space otherwise. It shares the density at each point among the atoms in proportion to their free, neutral densities, and usually gives smaller charges. Here it was applied to the smooth valence density of the first run.

```
* Integrated atomic properties
# Integrable properties 1 to 4
# Id   cp   ncp   Name  Z   mult     Volume            Pop             Lap          electrons
  1    1    1      F    9   --   6.33527548E+01  9.23075160E+00 -2.17813903E+00  7.20633591E+00
  2    2    2      F    9   --   6.12786536E+01  9.42503159E+00 -2.31766229E+00  7.20269879E+00
  3    3    3      F    9   --   6.37148332E+01  9.20081280E+00 -2.22192010E+00  7.20031281E+00
  4    4    4      F    9   --   6.24308000E+01  9.28153193E+00 -2.12366887E+00  7.28473502E+00
  5    5    5      F    9   --   6.34619979E+01  9.14428968E+00 -2.28772421E+00  7.18809285E+00
  6    6    6      F    9   --   6.53402815E+01  9.23306283E+00 -2.13595890E+00  7.28483381E+00
  7    7    7      F    9   --   5.96054735E+01  9.11683111E+00 -2.30665028E+00  7.17517173E+00
  8    8    8      F    9   --   5.98670291E+01  9.10827571E+00 -2.33727778E+00  7.18151211E+00
  9    9    9      F    9   --   6.14082712E+01  9.14569300E+00 -2.19836048E+00  7.20566466E+00
  10   10   10     F    9   --   6.00814941E+01  9.21045521E+00 -2.23609576E+00  7.21307830E+00
  11   11   11     F    9   --   6.29336081E+01  9.15312876E+00 -2.31180346E+00  7.18825415E+00
  12   12   12     F    9   --   6.30230168E+01  9.16271727E+00 -2.20075667E+00  7.20407103E+00
  13   13   13     F    9   --   6.29040218E+01  9.13813261E+00 -2.32994417E+00  7.18326690E+00
  14   14   14     F    9   --   6.49629426E+01  9.29805790E+00 -2.02099352E+00  7.30053733E+00
  15   15   15     F    9   --   6.41501131E+01  9.48908504E+00 -2.04389955E+00  7.29544450E+00
  16   16   16     F    9   --   6.09006385E+01  9.14240135E+00 -2.21913629E+00  7.20382561E+00
  17   17   17     F    9   --   6.14863873E+01  9.19909285E+00 -2.18578216E+00  7.20642813E+00
  18   18   18     F    9   --   6.44930366E+01  9.28902743E+00 -2.16960065E+00  7.21410751E+00
  19   19   19     F    9   --   6.41502431E+01  9.15607531E+00 -2.23810660E+00  7.18672029E+00
  20   20   20     F    9   --   6.22842519E+01  9.22990967E+00 -2.27843226E+00  7.19324916E+00
  21   21   21     F    9   --   5.54584276E+01  9.27336735E+00 -2.27566673E+00  7.26281525E+00
  22   22   22     F    9   --   6.33774273E+01  9.16818158E+00 -2.26497455E+00  7.19149793E+00
  23   23   23     F    9   --   6.27103669E+01  9.27102058E+00 -2.07904127E+00  7.28073244E+00
  24   24   24     F    9   --   6.39067768E+01  9.17920540E+00 -2.15458781E+00  7.21044409E+00
  25   25   25     F    9   --   6.30969882E+01  9.17384489E+00 -2.14898812E+00  7.21137344E+00
  26   26   26     F    9   --   6.42537825E+01  9.50850523E+00 -2.16815709E+00  7.21964743E+00
  27   27   27     F    9   --   6.81327538E+01  9.26579180E+00 -1.95685173E+00  7.30021297E+00
  28   28   28     F    9   --   5.81707054E+01  9.15415837E+00 -2.40624731E+00  7.20243409E+00
  29   29   29     F    9   --   6.36131861E+01  9.26938552E+00 -2.02252084E+00  7.29465755E+00
  30   30   30     F    9   --   6.34602889E+01  9.16465376E+00 -2.26554456E+00  7.18170465E+00
  31   31   31     F    9   --   6.71205082E+01  9.14438605E+00 -2.14325533E+00  7.20829637E+00
  32   32   32     F    9   --   6.25725911E+01  9.16795003E+00 -2.17697106E+00  7.20626503E+00
  33   33   33     F    9   --   5.92848946E+01  9.27997267E+00 -2.27124214E+00  7.21594829E+00
  34   34   34     F    9   --   6.81844427E+01  9.23575867E+00 -1.94732849E+00  7.30210236E+00
  35   35   35     F    9   --   6.36707272E+01  9.16596224E+00 -2.22248369E+00  7.18935671E+00
  36   36   36     F    9   --   6.28268641E+01  9.18224538E+00 -2.21512767E+00  7.19586314E+00
  37   37   37     F    9   --   6.08341304E+01  9.18660025E+00 -2.34145904E+00  7.18088143E+00
  38   38   38     F    9   --   6.24153656E+01  9.16875034E+00 -2.16286647E+00  7.20824785E+00
  39   39   39     Ge   32  --   1.28090281E+02  2.99571253E+01  7.73970494E+00  1.32615046E+01
  40   40   40     Ge   32  --   1.86603154E+02  3.08768626E+01  4.28969104E+00  1.34833822E+01
  41   41   41     Ge   32  --   1.30788813E+02  3.32572568E+01  7.68629726E+00  1.32635217E+01
  42   42   42     Ge   32  --   1.29485592E+02  3.00803157E+01  7.73469619E+00  1.32753086E+01
  43   43   43     Ge   32  --   1.27338373E+02  3.09701760E+01  7.71523652E+00  1.32628094E+01
  44   44   44     Ge   32  --   1.87242910E+02  3.01643964E+01  4.10620147E+00  1.34572278E+01
  45   45   45     La   57  --   2.66584783E+02  5.42898566E+01  8.62650572E+00  1.04127157E+01
  46   46   46     La   57  --   2.45613876E+02  5.48326124E+01  9.01500113E+00  1.04676242E+01
  47   47   47     Yb   70  --   1.92649401E+02  6.53068618E+01  6.50550436E+00  2.31941064E+01
  48   48   48     Yb   70  --   1.89744455E+02  6.91625715E+01  6.88748592E+00  2.31784335E+01
  49   49   49     Yb   70  --   1.96503139E+02  6.74933124E+01  6.51828906E+00  2.31869833E+01
  50   50   50     Yb   70  --   1.91879965E+02  6.79771301E+01  6.74061335E+00  2.31755557E+01
------------------------------------------------------------------------------------------------
  Sum                            4.55744482E+03  9.14682581E+02 -2.78377321E-10  4.67999995E+02
```

critic2 took 9.7 s, reading the grids included, with 16 threads (AMD EPYC).

| Element | Valence | Mean N | Hirshfeld charge (e) | Bader charge (e) |
| --- | --- | --- | --- | --- |
| La | 11 | 10.440 | +0.560 | +2.436 |
| Yb | 24 | 23.184 | +0.816 | +2.391 |
| Ge | 14 | 13.334 | +0.666 | +2.402 |
| F | 7 | 7.221 | -0.221 | -0.759 |

The nominal charges are oxidation states that were assumed with the composition, and not calculated, so they need not be this structure's. Against them the mean Bader charges are La +2.44 for +3 (81%), Yb +2.39 for +2 (120%), Ge +2.40 for +4 (60%) and F -0.76 for -1 (76%).

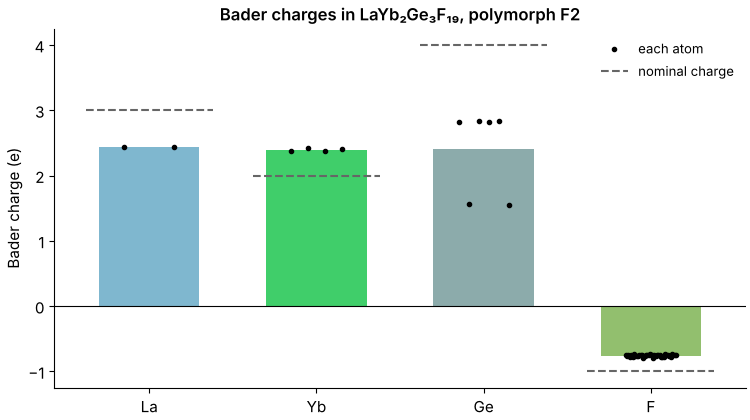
The Bader charge of each atom (dots) and each element's mean (bars), with the assumed nominal charges (dashed).

Neighbours are pairs with no third atom in the sphere that they span, and within 1.2 times either atom's nearest distance, with each distance scaled by the two covalent radii. A contact with under a fifth of the density of the densest one between the same elements is left out, as is one whose line dips twice. Along each pair's straight line the density of all electrons was interpolated, and its least value found. That lies close to the bond critical point of an unbent bond. It is low where closed shells touch, and higher where electrons are shared. Its place divides the distance into two radii.

| Pair | Distance (Å) | In the cell | Least density (e/Å³) | First radius (Å) | Second radius (Å) |
| --- | --- | --- | --- | --- | --- |
| Ge1–F35 | 1.769 | 1 | 0.933 | 0.85 | 0.92 |
| Ge3–F19 | 1.774 | 1 | 0.922 | 0.85 | 0.92 |
| Ge1–F7 | 1.778 | 1 | 0.911 | 0.85 | 0.92 |
| Ge5–F30 | 1.778 | 1 | 0.914 | 0.85 | 0.92 |
| Ge4–F31 | 1.780 | 1 | 0.915 | 0.85 | 0.93 |
| Ge4–F22 | 1.783 | 1 | 0.898 | 0.86 | 0.93 |
| Ge3–F9 | 1.792 | 1 | 0.875 | 0.86 | 0.93 |
| Ge3–F36 | 1.792 | 1 | 0.875 | 0.86 | 0.93 |
| Ge5–F13 | 1.795 | 1 | 0.865 | 0.86 | 0.93 |
| Ge4–F5 | 1.797 | 1 | 0.869 | 0.86 | 0.93 |
| Ge4–F20 | 1.801 | 1 | 0.857 | 0.86 | 0.94 |
| Ge5–F38 | 1.802 | 1 | 0.863 | 0.86 | 0.94 |
| Ge3–F11 | 1.803 | 1 | 0.857 | 0.87 | 0.94 |
| Ge5–F37 | 1.804 | 1 | 0.851 | 0.87 | 0.94 |
| Ge5–F25 | 1.804 | 1 | 0.848 | 0.87 | 0.94 |
| Ge5–F17 | 1.809 | 1 | 0.838 | 0.87 | 0.94 |
| Ge1–F12 | 1.817 | 1 | 0.826 | 0.87 | 0.94 |
| Ge1–F24 | 1.817 | 1 | 0.823 | 0.87 | 0.94 |
| Ge3–F32 | 1.817 | 1 | 0.824 | 0.87 | 0.94 |
| Ge4–F26 | 1.818 | 1 | 0.814 | 0.87 | 0.95 |
| Ge1–F1 | 1.821 | 1 | 0.810 | 0.87 | 0.95 |
| Ge3–F18 | 1.821 | 1 | 0.811 | 0.87 | 0.95 |
| Ge1–F3 | 1.826 | 1 | 0.809 | 0.88 | 0.95 |
| Ge4–F16 | 1.831 | 1 | 0.795 | 0.88 | 0.95 |
| Ge2–F2 | 1.844 | 1 | 0.777 | 0.89 | 0.96 |
| Ge2–F10 | 1.866 | 1 | 0.726 | 0.90 | 0.97 |
| Ge6–F33 | 1.894 | 1 | 0.684 | 0.91 | 0.98 |
| Ge6–F8 | 1.921 | 1 | 0.644 | 0.92 | 1.00 |
| Ge6–F28 | 1.938 | 1 | 0.620 | 0.93 | 1.01 |
| Ge2–F8 | 2.061 | 1 | 0.457 | 0.99 | 1.07 |
| Yb3–F4 | 2.109 | 1 | 0.561 | 1.12 | 0.99 |
| Yb3–F29 | 2.122 | 1 | 0.531 | 1.12 | 1.00 |
| Yb1–F27 | 2.132 | 1 | 0.518 | 1.13 | 1.00 |
| Yb4–F15 | 2.134 | 1 | 0.533 | 1.13 | 1.00 |
| Yb3–F27 | 2.137 | 1 | 0.515 | 1.13 | 1.00 |
| Yb1–F34 | 2.148 | 1 | 0.513 | 1.14 | 1.01 |
| Yb2–F23 | 2.151 | 1 | 0.498 | 1.14 | 1.01 |
| Yb1–F29 | 2.154 | 1 | 0.487 | 1.14 | 1.01 |
| Yb3–F14 | 2.161 | 1 | 0.475 | 1.15 | 1.02 |
| Yb1–F6 | 2.162 | 1 | 0.477 | 1.15 | 1.02 |
| Yb4–F34 | 2.171 | 1 | 0.479 | 1.15 | 1.02 |
| Yb2–F14 | 2.181 | 1 | 0.460 | 1.16 | 1.03 |
| Yb2–F1 | 2.206 | 1 | 0.408 | 1.17 | 1.04 |
| Yb1–F10 | 2.209 | 1 | 0.411 | 1.17 | 1.04 |
| Yb3–F33 | 2.233 | 1 | 0.385 | 1.18 | 1.05 |
| Yb4–F26 | 2.236 | 1 | 0.373 | 1.19 | 1.05 |
| Yb1–F21 | 2.238 | 1 | 0.398 | 1.19 | 1.05 |
| Yb4–F21 | 2.247 | 1 | 0.389 | 1.19 | 1.06 |
| Yb2–F25 | 2.253 | 1 | 0.356 | 1.19 | 1.06 |
| Yb2–F32 | 2.273 | 1 | 0.338 | 1.20 | 1.07 |
| Yb2–F18 | 2.274 | 1 | 0.338 | 1.21 | 1.07 |
| Yb4–F24 | 2.281 | 1 | 0.331 | 1.21 | 1.07 |
| Yb2–F17 | 2.294 | 1 | 0.322 | 1.22 | 1.08 |
| Yb4–F36 | 2.294 | 1 | 0.315 | 1.22 | 1.08 |
| Yb4–F16 | 2.301 | 1 | 0.318 | 1.22 | 1.08 |
| Yb1–F9 | 2.304 | 1 | 0.303 | 1.22 | 1.08 |
| Yb4–F3 | 2.322 | 1 | 0.298 | 1.23 | 1.09 |
| Yb3–F12 | 2.330 | 1 | 0.294 | 1.23 | 1.10 |
| Yb2–F28 | 2.359 | 1 | 0.285 | 1.25 | 1.11 |
| Yb3–F38 | 2.360 | 1 | 0.269 | 1.25 | 1.11 |
| La1–F23 | 2.279 | 1 | 0.492 | 1.25 | 1.03 |
| La1–F6 | 2.313 | 1 | 0.445 | 1.27 | 1.04 |
| La2–F15 | 2.364 | 1 | 0.404 | 1.30 | 1.06 |
| La2–F4 | 2.382 | 1 | 0.376 | 1.31 | 1.07 |
| La1–F13 | 2.386 | 1 | 0.352 | 1.31 | 1.07 |
| La2–F7 | 2.391 | 1 | 0.353 | 1.32 | 1.08 |
| La1–F37 | 2.398 | 1 | 0.350 | 1.32 | 1.08 |
| La1–F20 | 2.417 | 1 | 0.330 | 1.33 | 1.09 |
| La2–F5 | 2.423 | 1 | 0.332 | 1.33 | 1.09 |
| La1–F19 | 2.457 | 1 | 0.301 | 1.35 | 1.11 |
| La1–F11 | 2.470 | 1 | 0.295 | 1.36 | 1.11 |
| La2–F22 | 2.470 | 1 | 0.288 | 1.36 | 1.11 |
| La2–F35 | 2.474 | 1 | 0.280 | 1.36 | 1.11 |
| La2–F2 | 2.475 | 1 | 0.294 | 1.36 | 1.11 |
| La2–F21 | 2.488 | 1 | 0.290 | 1.37 | 1.12 |
| La2–F30 | 2.492 | 1 | 0.272 | 1.37 | 1.12 |
| La1–F28 | 2.644 | 1 | 0.194 | 1.45 | 1.19 |

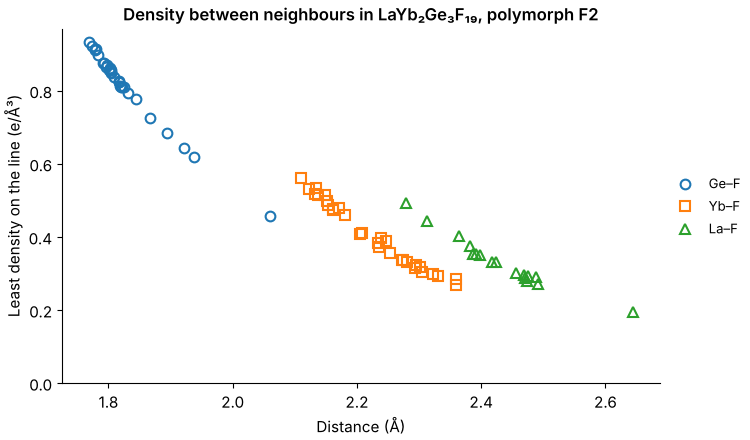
The least electron density on the straight line between each pair of neighbours, against their distance.

This is the density in e/Å³ along the densest contact of each pair of elements, against the share of the way from the first atom to the second.

| Share | Ge–F, 1.77 Å | Yb–F, 2.11 Å | La–F, 2.28 Å |
| --- | --- | --- | --- |
| 0.15 | 62.5 | 76.6 | 44 |
| 0.20 | 29.3 | 22.5 | 15.4 |
| 0.25 | 12.1 | 9.35 | 5.42 |
| 0.30 | 5.01 | 4.88 | 2.8 |
| 0.35 | 2.29 | 2.65 | 1.8 |
| 0.40 | 1.29 | 1.44 | 1.18 |
| 0.45 | 0.971 | 0.841 | 0.783 |
| 0.50 | 0.95 | 0.6 | 0.562 |
| 0.55 | 1.12 | 0.572 | 0.492 |
| 0.60 | 1.49 | 0.725 | 0.568 |
| 0.65 | 2.12 | 1.1 | 0.832 |
| 0.70 | 3.14 | 1.83 | 1.41 |
| 0.75 | 4.76 | 3.13 | 2.5 |
| 0.80 | 7.11 | 5.38 | 4.54 |
| 0.85 | 10.1 | 8.8 | 7.95 |

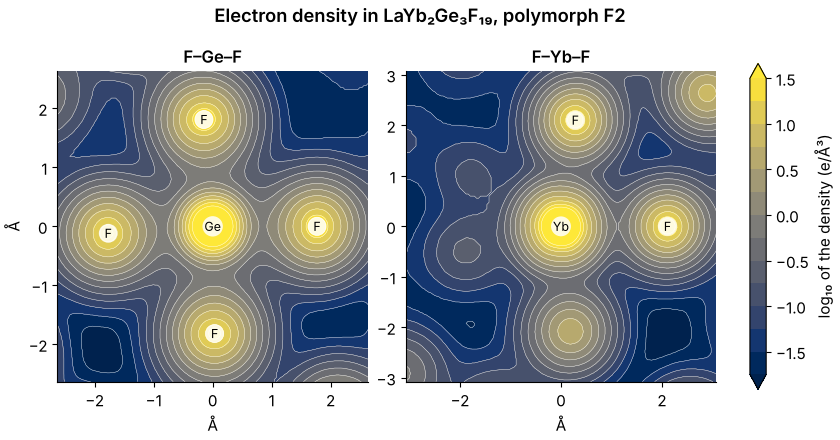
The density of all electrons in planes through F–Ge–F and F–Yb–F, with contours a quarter of a decade apart. Atoms within 0.35 Å of a plane are labelled.

The electron localisation function, ELF, is near 1 where electrons pair, 0.5 in a uniform gas, and near 0 between closed shells. It was found from the smooth valence orbitals, as the mean of the two spins', on a grid of 48×48×70 points, so it is only qualitative near a nucleus, and means nothing inside the cores. These are its values along the same lines.

| Share | Ge–F | Yb–F | La–F |
| --- | --- | --- | --- |
| 0.25 | 0.04 | 0.85 | 0.83 |
| 0.30 | 0.08 | 0.81 | 0.87 |
| 0.35 | 0.14 | 0.70 | 0.86 |
| 0.40 | 0.19 | 0.49 | 0.79 |
| 0.45 | 0.25 | 0.26 | 0.55 |
| 0.50 | 0.36 | 0.13 | 0.27 |
| 0.55 | 0.54 | 0.16 | 0.17 |
| 0.60 | 0.71 | 0.37 | 0.27 |
| 0.65 | 0.79 | 0.66 | 0.54 |
| 0.70 | 0.80 | 0.80 | 0.76 |
| 0.75 | 0.77 | 0.82 | 0.82 |

| Pair | Mean ELF where the density is least |
| --- | --- |
| Ge–F | 0.28 |
| Yb–F | 0.09 |
| La–F | 0.10 |

Its maxima above 0.6 that lie over 0.45 Å from every nucleus mark bonding pairs, lone pairs, or the closed outer shell of an anion or a cation. One this close to a heavy atom can lie inside its core. In a void with almost no density the function is unreliable. Those over 0.5 Å beyond the nearest atom's covalent radius aren't listed. This is the highest beside each site.

| Nearest site | ELF | Fractional position | Distance (Å) | Next nearest | Its distance (Å) |
| --- | --- | --- | --- | --- | --- |
| Ge2 | 0.93 | 0.104 0.979 0.586 | 1.30 | F6 | 2.45 |
| Ge6 | 0.93 | 0.104 0.312 0.457 | 1.30 | F22 | 2.18 |
| La1 | 0.92 | 0.083 0.062 0.929 | 0.82 | F13 | 2.05 |
| La2 | 0.91 | 0.062 0.562 0.286 | 0.80 | F22 | 1.86 |
| F32 | 0.86 | 0.604 0.271 0.843 | 0.55 | Ge3 | 2.03 |
| F3 | 0.86 | 0.479 0.771 0.286 | 0.55 | Ge1 | 2.09 |
| F19 | 0.86 | 0.417 0.979 0.957 | 0.53 | Ge3 | 2.07 |
| F8 | 0.86 | 0.062 0.604 0.671 | 0.54 | F17 | 2.13 |
| F24 | 0.86 | 0.562 0.292 0.143 | 0.53 | Ge1 | 2.02 |
| F16 | 0.86 | 0.875 0.188 0.214 | 0.55 | Ge4 | 1.98 |
| F7 | 0.86 | 0.833 0.417 0.200 | 0.56 | Ge1 | 2.04 |
| F31 | 0.86 | 0.021 0.083 0.414 | 0.55 | Ge4 | 2.08 |
| F12 | 0.86 | 0.458 0.438 0.371 | 0.56 | Ge1 | 1.99 |
| F5 | 0.86 | 0.229 0.854 0.186 | 0.56 | Ge4 | 2.01 |
| F30 | 0.86 | 0.208 0.479 0.043 | 0.57 | Ge5 | 1.97 |
| F17 | 0.86 | 0.021 0.646 0.829 | 0.57 | Ge5 | 2.01 |
| F1 | 0.86 | 0.625 0.646 0.043 | 0.55 | Ge1 | 2.10 |
| F37 | 0.86 | 0.354 0.333 0.800 | 0.55 | Ge5 | 2.08 |
| F38 | 0.86 | 0.333 0.688 0.714 | 0.59 | Ge5 | 2.08 |
| F35 | 0.86 | 0.354 0.521 0.157 | 0.52 | Ge1 | 1.98 |
| F2 | 0.86 | 0.229 0.688 0.386 | 0.53 | Ge2 | 2.06 |
| F25 | 0.86 | 0.458 0.604 0.943 | 0.52 | Ge5 | 2.07 |
| Yb4 | 0.86 | 0.646 0.958 0.243 | 0.51 | F21 | 1.86 |
| F11 | 0.86 | 0.938 0.021 0.757 | 0.54 | Ge3 | 2.05 |
| F22 | 0.86 | 0.146 0.333 0.300 | 0.57 | Ge4 | 2.08 |
| F20 | 0.86 | 0.104 0.229 0.071 | 0.57 | Ge4 | 2.07 |
| F13 | 0.86 | 0.229 0.812 0.943 | 0.54 | Ge5 | 1.99 |
| F9 | 0.86 | 0.604 0.104 0.714 | 0.54 | Ge3 | 2.02 |
| Yb1 | 0.86 | 0.562 0.958 0.514 | 0.52 | F29 | 1.73 |
| F36 | 0.86 | 0.729 0.938 0.014 | 0.56 | Ge3 | 2.01 |
| Yb2 | 0.86 | 0.708 0.458 0.871 | 0.54 | F32 | 1.82 |
| Yb3 | 0.85 | 0.625 0.521 0.557 | 0.49 | F4 | 1.83 |
| F18 | 0.85 | 0.667 0.771 0.814 | 0.57 | Ge3 | 2.03 |
| F26 | 0.85 | 0.396 0.104 0.157 | 0.54 | Ge4 | 2.05 |
| F10 | 0.85 | 0.854 0.792 0.514 | 0.55 | Ge2 | 2.08 |
| F33 | 0.85 | 0.375 0.292 0.571 | 0.53 | Ge6 | 2.09 |
| F34 | 0.85 | 0.417 0.146 0.400 | 0.56 | Yb4 | 2.46 |
| F28 | 0.85 | 0.979 0.271 0.714 | 0.55 | Ge6 | 2.03 |
| F15 | 0.85 | 0.875 0.792 0.086 | 0.53 | F36 | 2.33 |
| F23 | 0.85 | 0.896 0.333 0.000 | 0.56 | Yb2 | 2.39 |
| F27 | 0.85 | 0.771 0.208 0.514 | 0.54 | Yb1 | 2.33 |
| F14 | 0.84 | 0.792 0.479 0.657 | 0.56 | Yb2 | 2.30 |
| F6 | 0.84 | 0.292 0.042 0.643 | 0.56 | Yb1 | 2.30 |
| F29 | 0.84 | 0.417 0.771 0.543 | 0.59 | Yb3 | 2.34 |
| F4 | 0.84 | 0.875 0.479 0.429 | 0.54 | Yb3 | 2.31 |
| F21 | 0.84 | 0.833 0.896 0.343 | 0.58 | F16 | 2.20 |

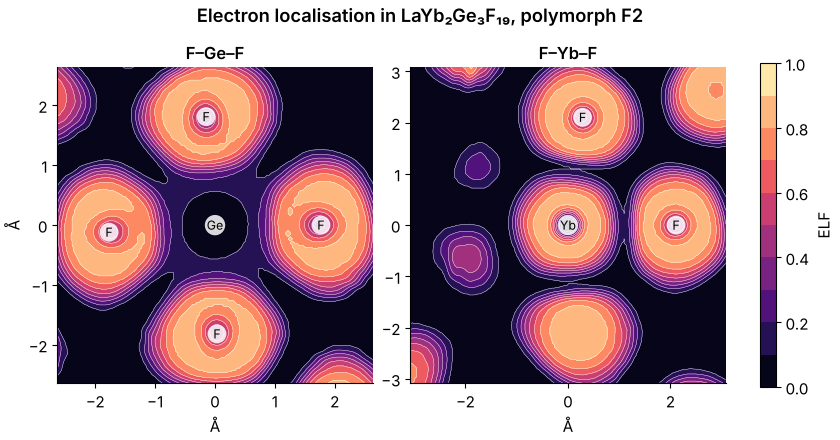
The electron localisation function of the valence electrons in planes through F–Ge–F and F–Yb–F. Atoms within 0.35 Å of a plane are labelled, and values inside their cores mean nothing. Any specks or ragged edges where the density is low are numerical noise.

VASP averages an electron's electrostatic energy in the smooth density over a small sphere round each nucleus. Between atoms of one element, a lower energy tends to bind the core electrons more tightly. It isn't a core level, which also feels exchange and correlation, and the true shape of the atom's own shells inside its sphere. So calculated core levels can split by more or less. These are VASP's values in eV, with the atoms in order of atomic number.

```
 average (electrostatic) potential at core
       1-120.5687       2-120.3019       3-120.3706       4-119.2472       5-120.2952
       6-119.6992       7-120.4992       8-120.6308       9-120.6481      10-120.3769
      11-120.9012      12-120.5037      13-120.8101      14-119.8190      15-118.9516
      16-120.1993      17-120.5970      18-120.6929      19-120.6551      20-120.2892
      21-119.7627      22-120.2778      23-119.5245      24-120.3667      25-120.5576
      26-120.2440      27-119.6127      28-120.7385      29-119.7130      30-120.3947
      31-119.9758      32-120.5977      33-120.5093      34-119.4781      35-120.4213
      36-120.7648      37-120.8168      38-120.5460      39 -38.4414      40 -37.0963
      41 -38.6684      42 -38.1608      43 -38.5478      44 -37.2978      45-135.2686
      46-134.8748      47 -78.8799      48 -79.5243      49 -78.9921      50 -79.1720
```

| Site | Energy at the core (eV) | Below the element's mean (eV) | Madelung potential of the Bader charges (V) | Of the nominal charges (V) |
| --- | --- | --- | --- | --- |
| La1 | -135.269 | +0.20 | -20.58 | -26.40 |
| La2 | -134.875 | -0.20 | -21.41 | -26.97 |
| Yb1 | -78.880 | -0.26 | -22.09 | -22.28 |
| Yb2 | -79.524 | +0.38 | -22.81 | -24.18 |
| Yb3 | -78.992 | -0.15 | -22.27 | -21.89 |
| Yb4 | -79.172 | +0.03 | -22.22 | -25.43 |
| Ge1 | -38.441 | +0.41 | -29.41 | -42.85 |
| Ge2 | -37.096 | -0.94 | -16.28 | -27.46 |
| Ge3 | -38.668 | +0.63 | -29.12 | -41.60 |
| Ge4 | -38.161 | +0.13 | -29.34 | -40.74 |
| Ge5 | -38.548 | +0.51 | -29.52 | -42.04 |
| Ge6 | -37.298 | -0.74 | -16.00 | -27.55 |
| F1 | -120.569 | +0.30 | +9.86 | +8.78 |
| F2 | -120.302 | +0.03 | +7.77 | +20.06 |
| F3 | -120.371 | +0.10 | +10.11 | +10.86 |
| F4 | -119.247 | -1.03 | +8.59 | +10.98 |
| F5 | -120.295 | +0.02 | +9.93 | +12.85 |
| F6 | -119.699 | -0.57 | +9.38 | +12.41 |
| F7 | -120.499 | +0.23 | +10.01 | +11.38 |
| F8 | -120.631 | +0.36 | +6.98 | +21.82 |
| F9 | -120.648 | +0.38 | +10.69 | +13.67 |
| F10 | -120.377 | +0.10 | +8.03 | +16.57 |
| F11 | -120.901 | +0.63 | +10.97 | +16.73 |
| F12 | -120.504 | +0.23 | +10.17 | +13.47 |
| F13 | -120.810 | +0.54 | +10.31 | +13.00 |
| F14 | -119.819 | -0.45 | +9.09 | +9.36 |
| F15 | -118.952 | -1.32 | +8.21 | +5.56 |
| F16 | -120.199 | -0.07 | +10.17 | +10.47 |
| F17 | -120.597 | +0.32 | +9.79 | +12.13 |
| F18 | -120.693 | +0.42 | +9.98 | +11.43 |
| F19 | -120.655 | +0.38 | +10.01 | +11.97 |
| F20 | -120.289 | +0.02 | +9.61 | +11.36 |
| F21 | -119.763 | -0.51 | +9.83 | +8.00 |
| F22 | -120.278 | +0.01 | +10.02 | +15.08 |
| F23 | -119.525 | -0.75 | +8.49 | +6.72 |
| F24 | -120.367 | +0.09 | +9.82 | +9.32 |
| F25 | -120.558 | +0.28 | +9.94 | +9.85 |
| F26 | -120.244 | -0.03 | +10.03 | +11.25 |
| F27 | -119.613 | -0.66 | +9.24 | +8.85 |
| F28 | -120.739 | +0.47 | +8.93 | +17.01 |
| F29 | -119.713 | -0.56 | +9.53 | +10.09 |
| F30 | -120.395 | +0.12 | +9.37 | +11.07 |
| F31 | -119.976 | -0.30 | +10.07 | +19.26 |
| F32 | -120.598 | +0.33 | +10.25 | +10.71 |
| F33 | -120.509 | +0.24 | +8.36 | +16.28 |
| F34 | -119.478 | -0.79 | +9.34 | +9.01 |
| F35 | -120.421 | +0.15 | +9.47 | +12.85 |
| F36 | -120.765 | +0.49 | +10.38 | +9.79 |
| F37 | -120.817 | +0.54 | +10.18 | +12.95 |
| F38 | -120.546 | +0.27 | +10.05 | +13.68 |

The Madelung potentials are Ewald sums over point charges at the other nuclei. A higher one binds electrons more tightly, but it leaves out the atom's own charge and the shapes of its neighbours, so it need not follow small shifts. Their energy, E = ½ Σ qV, is -9.73 eV per atom with the Bader charges and -17.03 with the nominal ones.
